# Simulated properties of Sr6Eu3Mn2CoCl24, polymorph S981

The nominal charges in Sr6Eu3Mn2CoCl24 are Sr +2, Eu +2, Mn +2, Co +2 and Cl -1. A structure search gave the polymorphs and their orderings their names. “The learned potential” is the interatomic potential of that search. Our DFT code, like VASP, is a plane-wave DFT code. r²SCAN+EpsX is a hybrid whose share of exact exchange is set by the crystal's calculated ε∞. These logs supplement a report on the compound, whose other calculations supply the inputs that aren't derived here.

S961, an ordered state of polymorph S981, as partly relaxed in r²SCAN+rVV10 with no U, in fractional coordinates:
P1; a 8.726, b 8.765, c 12.078, α 98.3, β 101.5, γ 93.5
Sr 0.667 0.665 0.309
Sr 0.942 0.943 0.089
Sr 0.462 0.136 0.160
Sr 0.754 0.409 0.924
Sr 0.867 0.202 0.466
Sr 0.540 0.878 0.801
Eu 0.273 0.916 0.426
Eu 0.988 0.667 0.685
Eu 0.436 0.448 0.561
Mn 0.205 0.217 0.775
Mn 0.070 0.415 0.257
Co 0.345 0.621 0.969
Cl 0.432 0.167 0.911
Cl 0.141 0.384 0.632
Cl 0.017 0.014 0.656
Cl 0.227 0.818 0.882
Cl 0.942 0.904 0.344
Cl 0.598 0.855 0.063
Cl 0.947 0.535 0.426
Cl 0.813 0.217 0.203
Cl 0.114 0.437 0.896
Cl 0.665 0.727 0.579
Cl 0.763 0.379 0.666
Cl 0.817 0.097 0.890
Cl 0.583 0.356 0.375
Cl 0.151 0.238 0.108
Cl 0.578 0.979 0.377
Cl 0.498 0.483 0.098
Cl 0.837 0.720 0.875
Cl 0.422 0.127 0.633
Cl 0.282 0.738 0.608
Cl 0.474 0.535 0.812
Cl 0.313 0.595 0.343
Cl 0.916 0.587 0.143
Cl 0.197 0.226 0.387
Cl 0.252 0.871 0.178
Sr has 6 to 9 Cl at 2.82–3.29 Å (uncounted ones from 3.38); Eu has 7 to 9 Cl at 2.84–3.12 Å; Mn has 5 or 6 Cl at 2.41–2.87 Å; Co has 4 Cl at 2.34–2.45 Å.
By those neighbours, the Sr polyhedra share corners, edges and faces with one another and form a three-dimensional network; the Eu polyhedra share corners and edges with one another and form sheets; no two Mn share an anion; no two Co share an anion. All the bonds between cations and anions together form a three-dimensional network.

A calculation below may use another cell or other axes, or relax the structure again.

## Magnetism of Sr6Eu3Mn2CoCl24, polymorph S981

These runs look for the magnetic ground state. They fix a Hubbard U, try several fillings of the open shells, and go on to compare spin orders where there are any to compare.

Starting structure, polymorph S981 (state S961), from a relaxation in r²SCAN+rVV10 that didn't meet its tolerances
atoms  volume (Å³ an atom)
36     24.772

Our DFT code, linear response in r²SCAN+U, polymorph S981, in a first state, with U in = Co 4.0 eV, Eu 4.0 eV, Mn 4.0 eV, cell repeated 1×1×1
Crystal: 36 atoms, lattice volume = 891.798 Å³
Mn (atom 24 and its equivalents): n₀ = 5.1854, χ₀ = -0.0475 eV⁻¹, χ = -0.0420 eV⁻¹, U = 2.759 eV
Mn (atom 25 and its equivalents): n₀ = 5.1953, χ₀ = -0.0468 eV⁻¹, χ = -0.0415 eV⁻¹, U = 2.754 eV
Co (atom 26 and its equivalents): n₀ = 7.2078, χ₀ = -0.0708 eV⁻¹, χ = -0.0554 eV⁻¹, U = 3.923 eV
Eu (atom 33 and its equivalents): n₀ = 7.0042, χ₀ = -0.0063 eV⁻¹, χ = -0.0063 eV⁻¹, U = 1.908 eV
Eu (atom 34 and its equivalents): n₀ = 7.0050, χ₀ = -0.0054 eV⁻¹, χ = -0.0055 eV⁻¹, U = -2.511 eV
Eu (atom 35 and its equivalents): n₀ = 7.0045, χ₀ = -0.0063 eV⁻¹, χ = -0.0064 eV⁻¹, U = -1.102 eV

Mean energy of the shell's filled levels (eV), polymorph S981, and the U at which r²SCAN+U meets HSE06: U in + (HSE06 − at U in) / (at U in + 1 − at U in)
element  measured from                       HSE06  at U in  at U in + 1  U (eV)
Eu       the mean of the filled Cl p levels  4.349  3.68     3.191        2.63

Our DFT code, linear response in r²SCAN+U, polymorph S981, in the lowest state of an earlier search, with U in = Co 3.92 eV, Eu 2.63 eV, Mn 2.76 eV, cell repeated 1×1×1
Crystal: 36 atoms, lattice volume = 891.798 Å³
Mn (atom 24 and its equivalents): n₀ = 5.2093, χ₀ = -0.0567 eV⁻¹, χ = -0.0496 eV⁻¹, U = 2.505 eV
Mn (atom 25 and its equivalents): n₀ = 5.2187, χ₀ = -0.0552 eV⁻¹, χ = -0.0485 eV⁻¹, U = 2.474 eV
Co (atom 26 and its equivalents): n₀ = 7.2105, χ₀ = -0.0923 eV⁻¹, χ = -0.0578 eV⁻¹, U = 5.020 eV
Eu (atom 33 and its equivalents): n₀ = 7.0028, χ₀ = -0.0359 eV⁻¹, χ = -0.0125 eV⁻¹, U = 48.714 eV
Eu (atom 34 and its equivalents): n₀ = 7.0040, χ₀ = -0.0073 eV⁻¹, χ = -0.0074 eV⁻¹, U = -1.243 eV
Eu (atom 35 and its equivalents): n₀ = 7.0029, χ₀ = -0.0120 eV⁻¹, χ = -0.0100 eV⁻¹, U = 16.459 eV

Mean energy of the shell's filled levels (eV), polymorph S981, and the U at which r²SCAN+U meets HSE06: U in + (HSE06 − at U in) / (at U in + 1 − at U in)
element  measured from                       HSE06  at U in  at U in + 1  U (eV)
Eu       the mean of the filled Cl p levels  4.349  4.338    3.859        2.61

Our DFT code, linear response in r²SCAN+U, polymorph S981, in the lowest state of an earlier search, with U in = Co 5.02 eV, Eu 2.61 eV, Mn 2.49 eV, cell repeated 1×1×1
Crystal: 36 atoms, lattice volume = 891.798 Å³
Mn (atom 24 and its equivalents): n₀ = 5.2149, χ₀ = -0.0589 eV⁻¹, χ = -0.0512 eV⁻¹, U = 2.552 eV
Mn (atom 25 and its equivalents): n₀ = 5.2241, χ₀ = -0.0572 eV⁻¹, χ = -0.0500 eV⁻¹, U = 2.521 eV
Co (atom 26 and its equivalents): n₀ = 7.1813, χ₀ = -0.0582 eV⁻¹, χ = -0.0483 eV⁻¹, U = 3.509 eV
Eu (atom 33 and its equivalents): n₀ = 7.0027, χ₀ = -0.0087 eV⁻¹, χ = -0.0086 eV⁻¹, U = 1.380 eV
Eu (atom 34 and its equivalents): n₀ = 7.0039, χ₀ = -0.0074 eV⁻¹, χ = -0.0074 eV⁻¹, U = -1.225 eV
Eu (atom 35 and its equivalents): n₀ = 7.0028, χ₀ = -0.0089 eV⁻¹, χ = -0.0089 eV⁻¹, U = -0.231 eV

Mean energy of the shell's filled levels (eV), polymorph S981, and the U at which r²SCAN+U meets HSE06: U in + (HSE06 − at U in) / (at U in + 1 − at U in)
element  measured from                       HSE06  at U in  at U in + 1  U (eV)
Eu       the mean of the filled Cl p levels  4.35   4.349    3.87         2.61

Our DFT code, linear response in r²SCAN+U, polymorph S981, in the lowest state of the search below, with U in = Co 3.51 eV, Eu 2.61 eV, Mn 2.54 eV, cell repeated 1×1×1
Crystal: 36 atoms, lattice volume = 891.798 Å³
Mn (atom 24 and its equivalents): n₀ = 5.2139, χ₀ = -0.0585 eV⁻¹, χ = -0.0510 eV⁻¹, U = 2.533 eV
Mn (atom 25 and its equivalents): n₀ = 5.2231, χ₀ = -0.0568 eV⁻¹, χ = -0.0497 eV⁻¹, U = 2.501 eV
Co (atom 26 and its equivalents): n₀ = 7.2179, χ₀ = -0.2740 eV⁻¹, χ = -0.0617 eV⁻¹, U = 7.964 eV
Eu (atom 33 and its equivalents): n₀ = 7.0028, χ₀ = -0.2606 eV⁻¹, χ = -0.0238 eV⁻¹, U = 34.728 eV
Eu (atom 34 and its equivalents): n₀ = 7.0039, χ₀ = -0.0074 eV⁻¹, χ = -0.0074 eV⁻¹, U = -0.618 eV
Eu (atom 35 and its equivalents): n₀ = 7.0028, χ₀ = -0.0682 eV⁻¹, χ = -0.0147 eV⁻¹, U = 51.234 eV

Mean energy of the shell's filled levels (eV), polymorph S981, and the U at which r²SCAN+U meets HSE06: U in + (HSE06 − at U in) / (at U in + 1 − at U in)
element  measured from                       HSE06  at U in  at U in + 1  U (eV)
Eu       the mean of the filled Cl p levels  4.35   4.349    3.87         2.61



Occupation-matrix control in r²SCAN+U, polymorph S981, Mn with 5 electrons: 5 of 5 starts converged (the shell has 1 high-spin filling), and the lowest 5 are listed. Heights are counted from the state that the search began with, which lies below them all
start                        above lowest (eV an ion)  gap (eV)  moments (μB)
↑ xz yz x2-y2 xy, ↓ yz       0.0117                    0.33      Mn +4.43,+4.46 Co +2.69 Eu |m| 6.88 to 6.88
↑ z2 xz yz xy, ↓ yz          1.0157                    0.35      Mn +4.43,+2.72 Co +2.69 Eu |m| 6.87 to 6.88
↑ z2 xz yz x2-y2 xy, ↓ none  1.2236                    0.34      Mn +4.43,-0.92 Co +2.69 Eu |m| 6.88 to 6.88
↑ xz yz xy, ↓ yz xy          2.4862                    0.28      Mn +0.90,+0.92 Co +2.69 Eu |m| 6.87 to 6.88
↑ xz yz xy, ↓ xz yz          2.4869                    0.31      Mn +0.91,+0.92 Co +2.69 Eu |m| 6.87 to 6.88

Occupation-matrix control in r²SCAN+U, polymorph S981, Co with 7 electrons: 12 of 12 starts converged (the shell has 10 high-spin fillings), and the lowest 10 are listed
start                            above lowest (eV an ion)  gap (eV)  moments (μB)
↑ z2 xz yz x2-y2 xy, ↓ yz xy     0.0000                    0.35      Mn +4.43,+4.46 Co -2.68 Eu |m| 6.87 to 6.88
↑ z2 xz yz x2-y2 xy, ↓ x2-y2 xy  0.0039                    0.30      Mn +4.43,+4.46 Co -2.68 Eu |m| 6.87 to 6.88
↑ z2 xz yz xy, ↓ xz yz xy        0.0125                    0.29      Mn +4.43,+4.46 Co +2.69 Eu |m| 6.88 to 6.89
↑ z2 xz yz x2-y2 xy, ↓ xz x2-y2  0.0127                    0.30      Mn +4.43,+4.46 Co +2.69 Eu |m| 6.88 to 6.88
↑ z2 xz yz x2-y2 xy, ↓ xz yz     0.0274                    0.35      Mn +4.43,+4.46 Co +2.69 Eu |m| 6.88 to 6.88
↑ z2 xz yz x2-y2 xy, ↓ yz x2-y2  0.0301                    0.42      Mn +4.43,+4.46 Co +2.70 Eu |m| 6.88 to 6.88
↑ xz yz x2-y2 xy, ↓ xz yz xy     0.1399                    0.12      Mn +4.43,+4.46 Co +2.64 Eu |m| 6.86 to 6.88
↑ z2 xz yz x2-y2 xy, ↓ xz xy     3.1033                    0.01      Mn +4.43,-0.91 Co -1.48 Eu |m| 6.72 to 6.75
↑ z2 xz yz x2-y2 xy, ↓ z2 x2-y2  4.0262                    0.05      Mn +4.43,+4.46 Co -2.47 Eu |m| 2.72 to 6.88
↑ z2 xz yz x2-y2 xy, ↓ z2 yz     6.3017                    0.06      Mn +4.43,+0.91 Co +2.54 Eu |m| 1.19 to 6.88

Occupation-matrix control in r²SCAN+U, polymorph S981, Eu with 7 electrons: 1 of 1 starts converged (its two orbital bases give 1 distinct high-spin filling), and the lowest 1 are listed. Heights are counted from the state that the search began with, which lies below them all
start                                              above lowest (eV an ion)  gap (eV)  moments (μB)
↑ x3 y3 z3 x(y2-z2) y(z2-x2) z(x2-y2) xyz, ↓ none  0.0042                    0.25      Mn +4.43,+4.46 Co +2.69 Eu |m| 6.88 to 6.88

U-ramping in r²SCAN+U, polymorph S981
share of U  E (eV)        gap (eV)
0           -86703.03975  0.041
0.1         -86702.81276  0.044
0.2         -86702.5905   0.044
0.4         -86702.16482  0.051
0.6         -86701.76556  0.061
0.8         -86701.40849  0.084
1           -86701.08871  0.235

The routes to the ground state at that U, polymorph S981. Each is named for its start, which the run is free to leave. The fillings tried have the nominal charge's count of electrons, or one within an electron of it. Where none of them beat the state that the search began with, an element's lowest filling is that state's
route                          E (eV)        gap (eV)  moments (μB)
lowest of all                  -86701.14866  0.369     Mn +4.43,+4.46 Co -2.68 Eu +6.88,+6.88,+6.87
each element's lowest filling  -86701.14866  0.369     Mn +4.43,+4.46 Co -2.68 Eu +6.88,+6.88,+6.87
Our code's search              -86701.14368  0.293     Mn +4.43,+4.46 Co -2.68 Eu +6.88,+6.88,+6.87
U-ramping                      -86701.08871  0.235     Mn -4.43,+4.46 Co -2.68 Eu +6.88,+6.88,+6.87

Unlike fillings after relaxation of the cell and atoms in r²SCAN+U+D4, polymorph S981. The spin orders are calculated on filling 2
state      atoms  volume (Å³ an atom)  space group  E (eV)        gap (eV)  moments (μB)
filling 1  36     25.14                P1           -86704.46764  1.159     Mn +4.47,+4.49 Co +2.70 Eu +6.89,+6.89,+6.89
filling 2  36     25.086               P1           -86704.50541  1.179     Mn +4.47,+4.49 Co +2.70 Eu +6.89,+6.89,+6.89
filling 3  36     25.125               P1           -86702.02389  1.088     Mn +4.46,+0.92 Co +2.69 Eu +6.89,+6.90,+6.89

The same in HSE06+D4, polymorph S981
state      E (eV)        gap (eV)  moments (μB)
filling 2  -86519.95696  1.941     Mn +4.46,+4.48 Co +2.69 Eu +6.90,+6.90,+6.90
filling 1  -86519.91738  1.901     Mn +4.46,+4.47 Co +2.69 Eu +6.90,+6.90,+6.90
filling 3  -86517.28062  1.849     Mn +4.45,+0.93 Co +2.67 Eu +6.89,+6.90,+6.90

The primitive cell to which the supercells and wavevectors below refer, and its spins, polymorph S981
a =   8.7733   0.0126   0.0071  (Å; length 8.773)
b =  -0.5320   8.7789  -0.1491  (Å; length 8.796)
c =  -2.4156  -2.1055  11.7582  (Å; length 12.187)
element  fractional position   moment (μB)
Mn       0.2223 0.2295 0.7742  +4.47
Mn       0.0675 0.4086 0.2543  +4.49
Co       0.3373 0.6511 0.9936  +2.70
Eu       0.2711 0.9123 0.4299  +6.89
Eu       0.9853 0.6776 0.6801  +6.89
Eu       0.4342 0.4489 0.5608  +6.89

Collinear spin orders in r²SCAN+U, polymorph S981: the lowest 14 of 35, each against parallel spins in its own supercell (rows of the matrix on the primitive cell)
supercell    spins         above parallel (meV a primitive cell)  gap (eV)
101/010/002  uududddduduu  -4.040                                 1.19
100/010/001  uuduuu        -3.803                                 1.19
100/010/002  uuduuudduddd  -3.701                                 1.19
200/010/001  uududddduduu  -3.654                                 1.20
100/010/001  uuduud        -3.653                                 1.20
100/010/001  udddud        -1.639                                 1.19
100/010/001  uddddd        -1.213                                 1.18
100/011/002  uudduudduudd  -0.848                                 1.20
100/010/001  uuddud        -0.848                                 1.19
100/010/001  uudduu        0.607                                  1.19
100/011/002  udddudduuddu  0.804                                  1.20
100/011/002  uddududuudud  0.986                                  1.20
100/010/001  udduuu        1.087                                  1.20
100/010/001  uddddu        1.224                                  1.19

The order that is called the lowest from here on, polymorph S981
uududddduduu in 101/010/002

Heisenberg fit, E = −Σ J s·s′ over pairs of unit spins within 7.0 Å, polymorph S981: 35 orders, rms energy 3.652 meV, rms miss of an order that is left out 0.309 meV
pair   distance (Å)  pairs a cell  J (meV)  error (meV)
Co–Eu  4.46–4.46     1             -0.533   0.038
Co–Eu  5.51–5.56     2             0.213    0.025
Co–Mn  4.11–4.11     1             -1.448   0.043
Co–Mn  5.00–5.00     1             -0.100   0.041
Co–Mn  6.20–6.20     1             -0.148   0.041
Eu–Eu  4.74–4.83     2             0.176    0.022
Eu–Eu  4.88–4.96     3             0.171    0.017
Eu–Mn  4.15–4.15     1             -0.398   0.042
Eu–Mn  4.37–4.37     1             0.010    0.040
Eu–Mn  4.65–4.72     2             0.342    0.028
Eu–Mn  4.77–4.78     1             0.532    0.045
Eu–Mn  5.01–5.01     1             0.447    0.043
Eu–Mn  5.44–5.51     2             0.970    0.025
Mn–Mn  6.22–6.22     1             -0.022   0.040
Mn–Mn  6.70–6.70     1             -0.015   0.041

Our DFT code, HSE06, polymorph S981, the lowest order, run in supercell 101/010/002
Crystal: 72 atoms, lattice volume = 1806.202 Å³
Magnetization: 0.0000 μB (326.0000 up, 326.0000 down)
Absolute magnetization: 68.4698 μB (∫|ρ↑−ρ↓|, with the PAW one-centre terms)
E sigma→0 (E₀):  -173024.834060 eV

Our DFT code, HSE06, polymorph S981, a rival (uuduuu in 100/010/001), run in supercell 101/010/002
Crystal: 72 atoms, lattice volume = 1806.202 Å³
Magnetization: 56.0000 μB (354.0000 up, 298.0000 down)
Absolute magnetization: 68.4351 μB (∫|ρ↑−ρ↓|, with the PAW one-centre terms)
E sigma→0 (E₀):  -173024.831140 eV

That rival above the lowest order, polymorph S981. It is the closest among the orders that fit one supercell with the lowest, kept their moments before the hybrid and differ from it in the fitted pairs' alignments. The hybrid's difference is rounded to a hundredth of a meV
functional  meV a primitive cell
r²SCAN+U    0.237
HSE06       1.460

Classical Monte Carlo on the fitted couplings, without anisotropy, polymorph S981. The order parameter m is the root of the spins' share in their strongest wavevector, and the other columns are the largest cell's. χ is from the net moment's mean square with nothing subtracted, so in a cell with a net moment it grows with the cell
T (K)  m, 384 spins  m, 864 spins  m, 3600 spins  C (k_B a spin)  χ (μB/T a spin)  net moment / saturation  wavevector
0.396  0.695         0.660         0.595          1.00            15               0.014                    0.5 0 0.5
0.526  0.676         0.653         0.694          0.96            11.8             0.015                    0.5 0 0.5
0.698  0.750         0.671         0.737          0.98            14.7             0.019                    0.5 0 0.5
0.927  0.716         0.690         0.672          1.09            12.3             0.020                    0.5 0 0.5
1.23   0.630         0.633         0.588          1.29            9.81             0.021                    0.5 0 0.5
1.63   0.551         0.551         0.544          1.07            7.83             0.022                    0.4 0 0.5
2.02   0.515         0.466         0.475          1.12            8.99             0.026                    0.5 0 0.5
2.68   0.411         0.384         0.242          0.97            9.54             0.031                    0.4 0 0.5

Peaks in that Monte Carlo, polymorph S981
spins  peak of m's variance (K)  maximum of smoothed C (K)  its height (k_B a spin)
384    1.88                      0.369                      1.11
864    0.95                      0.425                      1.16
3600   1.25                      3.08                       1.14
peak of m's variance for 8 sets of couplings drawn from the fit's errors, each cooled through half as many temperatures, 384 spins (K): 2.25, 0.83, 1.53, 0.8, 1.43, 1.5, 1.15, 1.78
their standard deviation (K): 0.48
m at the lowest temperature (0.259 K), from the smallest cell to the largest: 0.700, 0.662, 0.604
the largest cell's strongest wavevector at the 23 temperatures below the peak: 0.5 0 0.5 at 23
its highest m there: 0.746

The lowest order after its own relaxation in r²SCAN+U+D4, polymorph S981. A supercell has its own k-mesh, so this energy doesn't compare with the primitive cell's
state         atoms  volume (Å³ an atom)  space group  E (eV)         gap (eV)  moments (μB)
lowest order  72     25.086               P1           -173409.01947  1.201     Mn +4.47,+4.49,-4.47,-4.49 Co -2.70,+2.70 Eu +6.89,-6.89,-6.89,-6.89,+6.89,+6.89



Our DFT code, the lowest of the runs with spin–orbit coupling, polymorph S981. Fully relativistic potentials give this energy a zero of its own.
r²SCAN+U gives a shell that isn't half full too little orbital moment, in an f shell by several times, so its orbital and total moments here are unreliable
Magnetization: |M| = 0.0000 μB,  M = (+0.0000, -0.0000, +0.0000) μB
E sigma→0 (E₀):  -173217.289192 eV
--- Hubbard shell moments (per corrected site; Tr N in electrons; μ in μ_B) ---
  shell 0 (Mn): Tr N=5.2034  μ_S=(+3.3678, -0.0000, +3.3678)  μ_L=(+0.0014, +0.0001, +0.0010)  μ=(+3.3692, +0.0001, +3.3688)
  shell 1 (Mn): Tr N=5.2140  μ_S=(+3.3618, +0.0000, +3.3618)  μ_L=(+0.0015, +0.0000, +0.0015)  μ=(+3.3633, +0.0000, +3.3633)
  shell 2 (Co): Tr N=7.2230  μ_S=(-1.9471, +0.0001, -1.9470)  μ_L=(-0.0721, +0.0054, -0.0743)  μ=(-2.0191, +0.0055, -2.0213)
  shell 3 (Eu): Tr N=7.0033  μ_S=(+4.9123, +0.0000, +4.9123)  μ_L=(+0.0042, -0.0003, +0.0044)  μ=(+4.9165, -0.0003, +4.9167)
  shell 4 (Eu): Tr N=7.0030  μ_S=(-4.9126, +0.0000, -4.9126)  μ_L=(-0.0042, -0.0004, -0.0042)  μ=(-4.9168, -0.0004, -4.9168)
  (the other shells' lines are left out)

Our DFT code, high-frequency dielectric tensor by linear response in HSE06, polymorph S981, and the hybrid's share of exact exchange
  3.108   -0.016    0.039
 -0.016    3.130    0.035
  0.039    0.035    3.083
3 / trace = 3 / 9.321 = 0.322
Our DFT code warned that the k-mesh looks too coarse for this response.

On the structure relaxed in r2SCAN+EpsX+D4, polymorph S981 (72 atoms, P1, 24.858 Å³ an atom). The gaps are between the points of a coarse k-mesh, and so are upper limits
method and order                E (eV)         gap (eV)  net moment (μB)  moments (μB)
r2SCAN+EpsX+D4, lowest order    -173379.58144  4.841     0.0              Mn +4.50,+4.52,-4.50,-4.52 Co -2.74,+2.74 Eu +6.92,-6.93,-6.92,-6.92,+6.93,+6.92
r2SCAN+EpsX+D4, parallel spins  -173379.57497  4.825     68.0             Mn +4.50,+4.52,+4.50,+4.52 Co +2.74,+2.74 Eu +6.92,+6.93,+6.92,+6.92,+6.93,+6.92
HSE06+D4, lowest order          -173040.00342  1.973     0.0              Mn +4.45,+4.47,-4.45,-4.47 Co -2.68,+2.68 Eu +6.89,-6.90,-6.89,-6.89,+6.90,+6.89

The lowest order's own cell after that relaxation, and its moments over 0.3 μB, polymorph S981
a =   0.5299  -8.7514   0.1511  (Å; length 8.769)
b =  -6.3381   2.0894 -11.7306  (Å; length 13.496)
c =  11.1559   2.1153 -11.7170  (Å; length 16.316)
element  fractional position   moment (μB)
Mn       0.7698 0.0014 0.2240  +4.50
Mn       0.5915 0.3392 0.4069  +4.52
Co       0.3487 0.8346 0.1716  -2.74
Eu       0.0880 0.1496 0.4205  +6.92
Eu       0.3218 0.6671 0.6524  -6.93
Eu       0.5518 0.0027 0.4366  -6.92
Mn       0.7698 0.5014 0.7240  -4.50
Mn       0.5915 0.8392 0.9069  -4.52
Co       0.3487 0.3346 0.6716  +2.74
Eu       0.0880 0.6496 0.9205  -6.92
Eu       0.3218 0.1671 0.1524  +6.93
Eu       0.5518 0.5027 0.9366  +6.92

### Limits

An order is the lowest only among the collinear ones that were tried, and on the one state of the open shells that they started from. Any temperature is for classical spins with fitted couplings. For an open f shell that isn't half filled, those leave out the shell's large anisotropy, and the temperature is no prediction.

## Charges and bonding of Sr6Eu3Mn2CoCl24 in polymorph S981

It is one ordered structure, in space group P1.

Bader's analysis divides space at the surfaces across which the electron density has no gradient, so that each nucleus has a basin. The basins were found in the density of all electrons, rebuilt from the projector-augmented waves, with the weights of Yu and Trinkle in critic2. The smooth valence density was then added up in them, since a grid can't resolve the cusps at the nuclei.

The cell has 36 atoms, and these vectors in Å, which fix the axes x, y and z and all fractional coordinates: a₁ = (8.7260, 0.0000, 0.0000); a₂ = (-0.5416, 8.7480, 0.0000); a₃ = (-2.4094, -1.8967, 11.6828). The density is that of r²SCAN+rVV10 in VASP at 600 eV, on a 4×4×3 mesh of k-points, and is tabulated on a grid of 150×150×216 points. A Hubbard U − J of 3 eV on the d shell of Mn, 3 eV on the d shell of Co and 4.1 eV on the f shell of Eu is added, as calculated in VASP for this composition (for Mn and Co chosen within the range tried to match half of HSE06's gap; for Eu chosen within the range tried to match HSE06's gap), and the structure is kept as it was relaxed, without a U and with the relaxation's own spins. That relaxation ended with no gap. The spins are in the lowest collinear order that was found for a cell of 36 atoms, with opposed sublattices.

```
       N       E                     dE             d eps       ncg     rms          rms(c)
DAV:   1     0.529555097575E+04    0.52956E+04   -0.14338E+05 26832   0.184E+03
DAV:   2     0.620319927012E+03   -0.46752E+04   -0.44122E+04 34452   0.623E+02
DAV:   3    -0.411438320958E+03   -0.10318E+04   -0.96051E+03 42084   0.362E+02
DAV:   4    -0.573170195244E+03   -0.16173E+03   -0.15826E+03 45752   0.185E+02
DAV:   5    -0.591057327230E+03   -0.17887E+02   -0.17564E+02 43392   0.547E+01
DAV:   6    -0.594570175938E+03   -0.35128E+01   -0.34415E+01 45224   0.272E+01    0.768E+01
DAV:   7    -0.503619593739E+03    0.90951E+02   -0.10604E+02 41972   0.942E+01    0.571E+01
DAV:   8    -0.502005966391E+03    0.16136E+01   -0.57434E+01 43116   0.109E+02    0.393E+01
DAV:   9    -0.504092263586E+03   -0.20863E+01   -0.10932E+01 42752   0.249E+01    0.341E+01
DAV:  10    -0.503857168193E+03    0.23510E+00   -0.34078E+00 43984   0.172E+01    0.301E+01
DAV:  11    -0.503222450550E+03    0.63472E+00   -0.18340E+00 43312   0.201E+01    0.205E+01
DAV:  12    -0.502891528478E+03    0.33092E+00   -0.36049E+00 43080   0.273E+01    0.105E+01
DAV:  13    -0.502988598677E+03   -0.97070E-01   -0.18059E+00 44552   0.207E+01    0.482E+00
DAV:  14    -0.503020756529E+03   -0.32158E-01   -0.51219E-01 44696   0.332E+00    0.507E+00
DAV:  15    -0.503029003989E+03   -0.82475E-02   -0.21669E-01 44864   0.435E+00    0.254E+00
DAV:  16    -0.503045891458E+03   -0.16887E-01   -0.17196E-01 44968   0.380E+00    0.187E+00
DAV:  17    -0.503058288853E+03   -0.12397E-01   -0.12366E-01 44744   0.186E+00    0.863E-01
DAV:  18    -0.503068942672E+03   -0.10654E-01   -0.95118E-02 45292   0.112E+00    0.879E-01
DAV:  19    -0.503076809667E+03   -0.78670E-02   -0.69321E-02 45752   0.917E-01    0.898E-01
DAV:  20    -0.503083699994E+03   -0.68903E-02   -0.53149E-02 45728   0.937E-01    0.724E-01
DAV:  21    -0.503091993750E+03   -0.82938E-02   -0.44742E-02 45348   0.162E+00    0.438E-01
DAV:  22    -0.503097829335E+03   -0.58356E-02   -0.36011E-02 45524   0.959E-01    0.454E-01
DAV:  23    -0.503103381271E+03   -0.55519E-02   -0.29545E-02 45520   0.131E+00    0.323E-01
DAV:  24    -0.503109933289E+03   -0.65520E-02   -0.26845E-02 45588   0.196E+00    0.277E-01
DAV:  25    -0.503115278665E+03   -0.53454E-02   -0.23499E-02 44696   0.190E+00    0.249E-01
DAV:  26    -0.503119794350E+03   -0.45157E-02   -0.18477E-02 45564   0.148E+00    0.228E-01
DAV:  27    -0.503122273459E+03   -0.24791E-02   -0.13961E-02 44932   0.744E-01    0.170E-01
DAV:  28    -0.503124675955E+03   -0.24025E-02   -0.12118E-02 44216   0.101E+00    0.178E-01
DAV:  29    -0.503126676003E+03   -0.20000E-02   -0.10868E-02 42992   0.111E+00    0.144E-01
DAV:  30    -0.503128184610E+03   -0.15086E-02   -0.88050E-03 43496   0.939E-01    0.994E-02
DAV:  31    -0.503129086995E+03   -0.90238E-03   -0.61755E-03 41968   0.356E-01    0.970E-02
DAV:  32    -0.503129718679E+03   -0.63168E-03   -0.48162E-03 31040   0.249E-01    0.106E-01
DAV:  33    -0.503130404543E+03   -0.68586E-03   -0.42131E-03 38552   0.561E-01    0.620E-02
DAV:  34    -0.503131004122E+03   -0.59958E-03   -0.32479E-03 36296   0.386E-01    0.688E-02
DAV:  35    -0.503131487020E+03   -0.48290E-03   -0.26735E-03 34580   0.378E-01    0.579E-02
DAV:  36    -0.503132003237E+03   -0.51622E-03   -0.23312E-03 35456   0.487E-01    0.530E-02
DAV:  37    -0.503132514223E+03   -0.51099E-03   -0.21423E-03 36496   0.610E-01    0.769E-02
DAV:  38    -0.503132900064E+03   -0.38584E-03   -0.19518E-03 38616   0.704E-01    0.475E-02
DAV:  39    -0.503133096504E+03   -0.19644E-03   -0.11776E-03 29172   0.235E-01    0.590E-02
DAV:  40    -0.503133328694E+03   -0.23219E-03   -0.10573E-03 28912   0.358E-01    0.321E-02
DAV:  41    -0.503133560830E+03   -0.23214E-03   -0.99049E-04 29568   0.420E-01    0.305E-02
DAV:  42    -0.503133729883E+03   -0.16905E-03   -0.77855E-04 29028   0.347E-01    0.372E-02
DAV:  43    -0.503133885785E+03   -0.15590E-03   -0.88425E-04 31048   0.526E-01    0.371E-02
DAV:  44    -0.503133989567E+03   -0.10378E-03   -0.54455E-04 30068   0.172E-01    0.314E-02
DAV:  45    -0.503134047396E+03   -0.57829E-04   -0.35407E-04 20616   0.140E-01    0.205E-02
DAV:  46    -0.503134095032E+03   -0.47636E-04   -0.30023E-04 20296   0.123E-01    0.148E-02
DAV:  47    -0.503134131564E+03   -0.36531E-04   -0.25801E-04 20208   0.810E-02    0.124E-02
DAV:  48    -0.503134160406E+03   -0.28842E-04   -0.21310E-04 19624   0.105E-01    0.188E-02
DAV:  49    -0.503134186887E+03   -0.26482E-04   -0.18555E-04 19376   0.720E-02    0.186E-02
DAV:  50    -0.503134156806E+03    0.30081E-04   -0.16090E-04 21504   0.201E-01    0.271E-02
DAV:  51    -0.503134173082E+03   -0.16276E-04   -0.11299E-04 17480   0.341E-02    0.291E-02
DAV:  52    -0.503134184451E+03   -0.11370E-04   -0.83309E-05 15608   0.427E-02    0.255E-02
DAV:  53    -0.503134191369E+03   -0.69173E-05   -0.67689E-05 15312   0.275E-02
   1 F= -.50313419E+03 E0= -.50313311E+03  d E =-.216906E-02  mag=    28.0000
```

This is critic2's table, with the atoms in order of atomic number. Volumes are in bohr³, each of 0.14818 Å³. The last column has the valence electrons in each basin, and the columns cp, ncp and mult, which label the sites, aren't used. Nor are Pop and Lap, the sums of the whole density and its Laplacian, which the cusps spoil.

```
* Integrated atomic properties
# Integrable properties 1 to 4
# Id   cp   ncp   Name  Z   mult     Volume            Pop             Lap          electrons
  1    1    1      Cl   17  --   1.89868905E+02  1.81449336E+01 -6.91334844E-01  7.78211695E+00
  2    2    2      Cl   17  --   1.58773286E+02  1.74847364E+01  4.36609782E-01  7.76356482E+00
  3    3    3      Cl   17  --   2.19170411E+02  1.75658779E+01  3.46208842E+00  7.76927704E+00
  4    4    4      Cl   17  --   1.91284105E+02  1.75858464E+01 -7.80818897E-02  7.72441423E+00
  5    5    5      Cl   17  --   1.94414679E+02  1.75594957E+01 -1.26396184E+00  7.80734087E+00
  6    6    6      Cl   17  --   1.96299779E+02  1.75095705E+01 -7.80791066E-01  7.80322817E+00
  7    7    7      Cl   17  --   1.83049347E+02  1.86109037E+01  6.87414968E-01  7.79101471E+00
  8    8    8      Cl   17  --   1.92404546E+02  1.78087113E+01 -1.02970534E-01  7.81038034E+00
  9    9    9      Cl   17  --   1.88140241E+02  1.75030630E+01  1.94194736E-01  7.72164125E+00
  10   10   10     Cl   17  --   2.12497448E+02  1.81273722E+01 -6.47866550E-01  7.80939916E+00
  11   11   11     Cl   17  --   2.01897967E+02  1.78331921E+01 -2.05324833E-01  7.80294006E+00
  12   12   12     Cl   17  --   2.17056304E+02  1.74795744E+01  6.43582486E-01  7.80750107E+00
  13   13   13     Cl   17  --   1.79223495E+02  1.74935796E+01 -1.74618869E-01  7.79961163E+00
  14   14   14     Cl   17  --   1.96953671E+02  1.74442858E+01 -1.49655288E-01  7.77925512E+00
  15   15   15     Cl   17  --   2.00511707E+02  1.76184764E+01 -7.03306222E-01  7.80679009E+00
  16   16   16     Cl   17  --   1.92469353E+02  1.74459215E+01 -1.64676009E-01  7.74340077E+00
  17   17   17     Cl   17  --   1.84753509E+02  1.79001337E+01 -3.74495481E-01  7.80200007E+00
  18   18   18     Cl   17  --   2.06144574E+02  1.79524301E+01  1.10801690E-01  7.79567898E+00
  19   19   19     Cl   17  --   1.76151518E+02  1.77076331E+01 -1.32296262E+00  7.78890453E+00
  20   20   20     Cl   17  --   1.72520233E+02  1.78024752E+01 -1.03756973E-01  7.75905203E+00
  21   21   21     Cl   17  --   1.87359884E+02  1.80200759E+01 -1.17243432E+00  7.77620343E+00
  22   22   22     Cl   17  --   1.99747743E+02  1.77597215E+01 -7.49085171E-02  7.79190248E+00
  23   23   23     Cl   17  --   1.80079632E+02  1.75854005E+01  1.48699458E-01  7.78899423E+00
  24   24   24     Cl   17  --   1.98955583E+02  1.75338007E+01  1.19058888E+00  7.79999740E+00
  25   25   25     Mn   25  --   8.84290461E+01  2.26241874E+01 -9.04377905E-03  1.35407915E+01
  26   26   26     Mn   25  --   7.67560172E+01  2.27200016E+01 -1.48983165E-01  1.35323625E+01
  27   27   27     Co   27  --   8.41704026E+01  2.55176422E+01 -1.05548416E-01  1.57184848E+01
  28   28   28     Sr   38  --   1.27700122E+02  3.67525852E+01  1.38565203E+00  8.34837233E+00
  29   29   29     Sr   38  --   1.25037466E+02  3.51751253E+01  9.13938985E-01  8.36025993E+00
  30   30   30     Sr   38  --   1.25194254E+02  3.48212779E+01  4.64285697E-01  8.35827793E+00
  31   31   31     Sr   38  --   1.29991706E+02  3.49370815E+01 -6.45089054E-01  8.34782862E+00
  32   32   32     Sr   38  --   1.23980506E+02  3.50230350E+01  4.02659448E-02  8.35676040E+00
  33   33   33     Sr   38  --   1.24329401E+02  3.62145030E+01  9.01673238E-01  8.35788178E+00
  34   34   34     Eu   63  --   1.32542433E+02  6.05351654E+01 -9.18278561E-02  1.54245331E+01
  35   35   35     Eu   63  --   1.32591470E+02  7.07011313E+01 -1.82670070E+00  1.54065393E+01
  36   36   36     Eu   63  --   1.27702885E+02  5.99229219E+01  2.58542502E-01  1.54233000E+01
------------------------------------------------------------------------------------------------
  Sum                            6.01815363E+03  9.00421869E+02 -3.65037445E-11  3.26000002E+02
```

critic2 took 15.5 s, reading the grids included, with 16 threads (Intel(R) Xeon(R) Processor @ 2.80GHz).

The basins hold 326.000 of the cell's 326 valence electrons, and fill 891.80 of its 891.80 Å³. An atom's charge is the valence count that the calculation gives it, less the electrons N in its basin. Its radius is that of a sphere of the basin's volume.

The moments are sums of VASP's spin density in soft-edged spheres round the atoms, as large as can be without overlapping (radii Mn 1.10 Å, Co 1.06 Å, Eu 1.29 Å). They miss the spin between the spheres, so they can lie below VASP's projected moments.

| Site | Atoms | Fractional position | Valence | N | Charge (e) | Volume (Å³) | Radius (Å) | Moment in a sphere (μB) |
| --- | --- | --- | --- | --- | --- | --- | --- | --- |
| Sr1 | 1 | 0.667 0.665 0.309 | 10 | 8.348 | +1.652 | 18.92 | 1.65 | 0.00 |
| Sr2 | 1 | 0.942 0.943 0.089 | 10 | 8.360 | +1.640 | 18.53 | 1.64 | 0.00 |
| Sr3 | 1 | 0.462 0.136 0.160 | 10 | 8.358 | +1.642 | 18.55 | 1.64 | 0.00 |
| Sr4 | 1 | 0.754 0.409 0.924 | 10 | 8.348 | +1.652 | 19.26 | 1.66 | 0.00 |
| Sr5 | 1 | 0.867 0.202 0.466 | 10 | 8.357 | +1.643 | 18.37 | 1.64 | 0.00 |
| Sr6 | 1 | 0.540 0.878 0.801 | 10 | 8.358 | +1.642 | 18.42 | 1.64 | 0.00 |
| Eu1 | 1 | 0.273 0.916 0.426 | 17 | 15.425 | +1.575 | 19.64 | 1.67 | +6.90 |
| Eu2 | 1 | 0.988 0.667 0.685 | 17 | 15.406 | +1.594 | 19.65 | 1.67 | +6.90 |
| Eu3 | 1 | 0.436 0.448 0.561 | 17 | 15.423 | +1.577 | 18.92 | 1.65 | +6.90 |
| Mn1 | 1 | 0.205 0.217 0.775 | 15 | 13.541 | +1.459 | 13.10 | 1.46 | +4.46 |
| Mn2 | 1 | 0.070 0.415 0.257 | 15 | 13.532 | +1.468 | 11.37 | 1.40 | +4.47 |
| Co | 1 | 0.345 0.621 0.969 | 17 | 15.719 | +1.281 | 12.47 | 1.44 | -2.68 |
| Cl1 | 1 | 0.432 0.167 0.911 | 7 | 7.782 | -0.782 | 28.14 | 1.89 | +0.01 |
| Cl2 | 1 | 0.141 0.384 0.632 | 7 | 7.764 | -0.764 | 23.53 | 1.78 | +0.01 |
| Cl3 | 1 | 0.017 0.014 0.656 | 7 | 7.769 | -0.769 | 32.48 | 1.98 | +0.01 |
| Cl4 | 1 | 0.227 0.818 0.882 | 7 | 7.724 | -0.724 | 28.35 | 1.89 | -0.04 |
| Cl5 | 1 | 0.942 0.904 0.344 | 7 | 7.807 | -0.807 | 28.81 | 1.90 | -0.01 |
| Cl6 | 1 | 0.598 0.855 0.063 | 7 | 7.803 | -0.803 | 29.09 | 1.91 | -0.02 |
| Cl7 | 1 | 0.947 0.535 0.426 | 7 | 7.791 | -0.791 | 27.13 | 1.86 | +0.01 |
| Cl8 | 1 | 0.813 0.217 0.203 | 7 | 7.810 | -0.810 | 28.51 | 1.90 | +0.02 |
| Cl9 | 1 | 0.114 0.437 0.896 | 7 | 7.722 | -0.722 | 27.88 | 1.88 | -0.02 |
| Cl10 | 1 | 0.665 0.727 0.579 | 7 | 7.809 | -0.809 | 31.49 | 1.96 | -0.01 |
| Cl11 | 1 | 0.763 0.379 0.666 | 7 | 7.803 | -0.803 | 29.92 | 1.93 | -0.01 |
| Cl12 | 1 | 0.817 0.097 0.890 | 7 | 7.808 | -0.808 | 32.16 | 1.97 | 0.00 |
| Cl13 | 1 | 0.583 0.356 0.375 | 7 | 7.800 | -0.800 | 26.56 | 1.85 | -0.01 |
| Cl14 | 1 | 0.151 0.238 0.108 | 7 | 7.779 | -0.779 | 29.19 | 1.91 | +0.02 |
| Cl15 | 1 | 0.578 0.979 0.377 | 7 | 7.807 | -0.807 | 29.71 | 1.92 | -0.01 |
| Cl16 | 1 | 0.498 0.483 0.098 | 7 | 7.743 | -0.743 | 28.52 | 1.90 | -0.02 |
| Cl17 | 1 | 0.837 0.720 0.875 | 7 | 7.802 | -0.802 | 27.38 | 1.87 | -0.01 |
| Cl18 | 1 | 0.422 0.127 0.633 | 7 | 7.796 | -0.796 | 30.55 | 1.94 | 0.00 |
| Cl19 | 1 | 0.282 0.739 0.608 | 7 | 7.789 | -0.789 | 26.10 | 1.84 | -0.02 |
| Cl20 | 1 | 0.474 0.535 0.812 | 7 | 7.759 | -0.759 | 25.56 | 1.83 | -0.03 |
| Cl21 | 1 | 0.313 0.595 0.343 | 7 | 7.776 | -0.776 | 27.76 | 1.88 | +0.01 |
| Cl22 | 1 | 0.916 0.587 0.143 | 7 | 7.792 | -0.792 | 29.60 | 1.92 | +0.02 |
| Cl23 | 1 | 0.197 0.226 0.387 | 7 | 7.789 | -0.789 | 26.69 | 1.85 | +0.01 |
| Cl24 | 1 | 0.252 0.871 0.178 | 7 | 7.800 | -0.800 | 29.48 | 1.92 | -0.01 |

For an error bar the charges were found again in r²SCAN+U with lighter settings: 500 eV, a 1×1×1 mesh, a grid of 120×128×180 points and no rVV10.

```
* Integrated atomic properties
# Integrable properties 1 to 4
# Id   cp   ncp   Name  Z   mult     Volume            Pop             Lap          electrons
  1    1    1      Cl   17  --   1.90086309E+02  1.77161631E+01 -6.67215011E-01  7.78536107E+00
  2    2    2      Cl   17  --   1.58737987E+02  1.82376484E+01 -9.44824109E-01  7.76625319E+00
  3    3    3      Cl   17  --   2.19414146E+02  1.93004678E+01 -8.38618181E-01  7.76983498E+00
  4    4    4      Cl   17  --   1.91289330E+02  1.75617613E+01 -2.31411973E-03  7.72547954E+00
  5    5    5      Cl   17  --   1.94494863E+02  1.81395322E+01  4.20036284E+00  7.81045430E+00
  6    6    6      Cl   17  --   1.96269315E+02  1.73764354E+01  9.93037306E-01  7.80575496E+00
  7    7    7      Cl   17  --   1.83049539E+02  1.72694584E+01  7.43668284E-01  7.79265898E+00
  8    8    8      Cl   17  --   1.92421941E+02  1.73933548E+01  6.17847116E-02  7.81329828E+00
  9    9    9      Cl   17  --   1.87946598E+02  1.73912639E+01  1.48828396E-01  7.72236960E+00
  10   10   10     Cl   17  --   2.12364206E+02  1.81420027E+01 -1.68983781E-01  7.81215394E+00
  11   11   11     Cl   17  --   2.01682439E+02  1.72952735E+01 -8.63268429E-02  7.80500508E+00
  12   12   12     Cl   17  --   2.17228482E+02  1.81546024E+01  1.03990001E+00  7.81190016E+00
  13   13   13     Cl   17  --   1.79270704E+02  1.74935747E+01  9.12377735E-02  7.80230611E+00
  14   14   14     Cl   17  --   1.96963613E+02  1.73920510E+01  3.91688980E-02  7.78226639E+00
  15   15   15     Cl   17  --   2.00550897E+02  1.74961540E+01  1.55763670E+00  7.80988294E+00
  16   16   16     Cl   17  --   1.92598578E+02  1.75984241E+01 -2.59210002E-01  7.74525358E+00
  17   17   17     Cl   17  --   1.84836880E+02  1.73308987E+01  1.06060878E-02  7.80556762E+00
  18   18   18     Cl   17  --   2.06333047E+02  1.75630353E+01  6.33428832E-01  7.79752889E+00
  19   19   19     Cl   17  --   1.76135466E+02  1.72970723E+01  9.05491200E-01  7.79194370E+00
  20   20   20     Cl   17  --   1.72514619E+02  1.76334463E+01  3.10811412E-01  7.76059133E+00
  21   21   21     Cl   17  --   1.87375139E+02  1.74781478E+01  1.14062275E-02  7.77929919E+00
  22   22   22     Cl   17  --   1.99946659E+02  1.84036097E+01 -1.50593983E+00  7.79411066E+00
  23   23   23     Cl   17  --   1.80147967E+02  1.76163086E+01  4.13064935E+00  7.79236817E+00
  24   24   24     Cl   17  --   1.98927997E+02  1.76409428E+01  7.03795228E-01  7.80347792E+00
  25   25   25     Mn   25  --   8.81501073E+01  2.23922752E+01  1.90712254E-02  1.35354514E+01
  26   26   26     Mn   25  --   7.65082876E+01  2.28303626E+01  1.15447041E-01  1.35248253E+01
  27   27   27     Co   27  --   8.40505305E+01  2.42948291E+01 -3.71333886E-02  1.57142615E+01
  28   28   28     Sr   38  --   1.27695990E+02  3.53930801E+01  3.94312177E-01  8.34443662E+00
  29   29   29     Sr   38  --   1.25000596E+02  3.90697538E+01 -3.18402025E+00  8.35606665E+00
  30   30   30     Sr   38  --   1.25112371E+02  3.47305219E+01  2.18274756E-01  8.35282295E+00
  31   31   31     Sr   38  --   1.29964531E+02  3.47366564E+01  1.54901881E-01  8.34167448E+00
  32   32   32     Sr   38  --   1.23977456E+02  4.18360333E+01 -3.95670459E+00  8.35348566E+00
  33   33   33     Sr   38  --   1.24320847E+02  3.50549179E+01 -1.03608904E-01  8.35444997E+00
  34   34   34     Eu   63  --   1.32415759E+02  6.04220317E+01 -4.36763136E+00  1.54155039E+01
  35   35   35     Eu   63  --   1.32598017E+02  5.69244654E+01  3.63523349E-01  1.54020716E+01
  36   36   36     Eu   63  --   1.27772419E+02  5.87448570E+01 -7.24813321E-01  1.54198308E+01
------------------------------------------------------------------------------------------------
  Sum                            6.01815363E+03  8.91351414E+02 -8.95949981E-12  3.26000001E+02
```

critic2 took 12.2 s, reading the grids included, with 16 threads (AMD EPYC).

Then they were found with those settings in the hybrid HSE06, with no U.

```
       N       E                     dE             d eps       ncg     rms          rms(c)
DAV:   1    -0.289900183857E+03   -0.28990E+03   -0.57881E+00  1088   0.164E+01    0.103E+01
DAV:   2    -0.289955994415E+03   -0.55811E-01   -0.47097E-01  1488   0.489E+00    0.104E+01
DAV:   3    -0.289958869688E+03   -0.28753E-02   -0.67692E-02  1440   0.251E+00    0.878E+00
DAV:   4    -0.289959055968E+03   -0.18628E-03   -0.13920E-02   944   0.865E-01    0.672E+00
DAV:   5    -0.289958996645E+03    0.59322E-04   -0.78137E-03   896   0.576E-01    0.511E+00
DAV:   6    -0.289958973056E+03    0.23590E-04   -0.33795E-03   688   0.391E-01    0.387E+00
DAV:   7    -0.289958932291E+03    0.40765E-04   -0.16431E-03   624   0.369E-01    0.291E+00
DAV:   8    -0.289958935865E+03   -0.35739E-05   -0.13446E-03   576   0.312E-01    0.220E+00
DAV:   9    -0.289958976773E+03   -0.40908E-04   -0.97018E-04   544   0.353E-01    0.166E+00
DAV:  10    -0.289959033445E+03   -0.56672E-04   -0.81112E-04   544   0.307E-01    0.126E+00
DAV:  11    -0.289959089382E+03   -0.55937E-04   -0.57389E-04   496   0.314E-01    0.954E-01
DAV:  12    -0.289959142173E+03   -0.52792E-04   -0.46279E-04   480   0.273E-01    0.726E-01
DAV:  13    -0.289959194374E+03   -0.52201E-04   -0.41624E-04   480   0.264E-01    0.554E-01
DAV:  14    -0.289959251019E+03   -0.56645E-04   -0.45324E-04   496   0.234E-01
   1 F= -.28995925E+03 E0= -.28995925E+03  d E =-.216513E-08  mag=    28.0000
```

```
* Integrated atomic properties
# Integrable properties 1 to 4
# Id   cp   ncp   Name  Z   mult     Volume            Pop             Lap          electrons
  1    1    1      Cl   17  --   1.89809808E+02  1.77128335E+01 -6.45670106E-01  7.78189292E+00
  2    2    2      Cl   17  --   1.58499830E+02  1.82346448E+01 -9.44510286E-01  7.76304438E+00
  3    3    3      Cl   17  --   2.19134651E+02  1.92978446E+01 -7.90509446E-01  7.76729524E+00
  4    4    4      Cl   17  --   1.91083886E+02  1.75576632E+01 -1.27733787E-02  7.72146020E+00
  5    5    5      Cl   17  --   1.94437049E+02  1.81410831E+01  4.00092108E+00  7.81214022E+00
  6    6    6      Cl   17  --   1.96217301E+02  1.73770460E+01  9.67464760E-01  7.80619333E+00
  7    7    7      Cl   17  --   1.82884441E+02  1.72687309E+01  7.13328078E-01  7.79184422E+00
  8    8    8      Cl   17  --   1.92320341E+02  1.73924678E+01 -3.49982378E-02  7.81233107E+00
  9    9    9      Cl   17  --   1.87445512E+02  1.73843614E+01  1.55863401E-01  7.71528123E+00
  10   10   10     Cl   17  --   2.12364458E+02  1.81455506E+01 -1.90008683E-01  7.81588272E+00
  11   11   11     Cl   17  --   2.01652272E+02  1.72981808E+01 -8.24929859E-02  7.80797960E+00
  12   12   12     Cl   17  --   2.17204511E+02  1.81553648E+01  1.03053370E+00  7.81268057E+00
  13   13   13     Cl   17  --   1.79220421E+02  1.74952340E+01  6.55389290E-02  7.80406009E+00
  14   14   14     Cl   17  --   1.96714923E+02  1.73881582E+01  3.45877531E-02  7.77840466E+00
  15   15   15     Cl   17  --   2.00452502E+02  1.74977415E+01  1.42732073E+00  7.81166135E+00
  16   16   16     Cl   17  --   1.92377114E+02  1.75946124E+01 -2.48886757E-01  7.74165777E+00
  17   17   17     Cl   17  --   1.84754911E+02  1.73321645E+01 -9.14947475E-03  7.80675205E+00
  18   18   18     Cl   17  --   2.06249482E+02  1.75645510E+01  5.19150362E-01  7.79895921E+00
  19   19   19     Cl   17  --   1.76009384E+02  1.72993181E+01  8.88074607E-01  7.79419130E+00
  20   20   20     Cl   17  --   1.72192663E+02  1.76291459E+01  2.78762925E-01  7.75624849E+00
  21   21   21     Cl   17  --   1.87088522E+02  1.74766985E+01  7.10675454E-02  7.77791761E+00
  22   22   22     Cl   17  --   1.99770116E+02  1.84006596E+01 -1.40860214E+00  7.79126998E+00
  23   23   23     Cl   17  --   1.79953811E+02  1.76158750E+01  4.12311191E+00  7.79180327E+00
  24   24   24     Cl   17  --   1.98895777E+02  1.76431997E+01  7.13047385E-01  7.80585130E+00
  25   25   25     Mn   25  --   8.91557673E+01  2.24099776E+01  4.31173159E-03  1.35527467E+01
  26   26   26     Mn   25  --   7.75211205E+01  2.28504930E+01  1.34061797E-01  1.35445642E+01
  27   27   27     Co   27  --   8.47810218E+01  2.43051926E+01 -2.69960136E-02  1.57244568E+01
  28   28   28     Sr   38  --   1.27716661E+02  3.53902580E+01  3.79142420E-01  8.34179318E+00
  29   29   29     Sr   38  --   1.25009472E+02  3.90675950E+01 -3.06385414E+00  8.35388341E+00
  30   30   30     Sr   38  --   1.25126982E+02  3.47281081E+01  1.89667067E-01  8.35046077E+00
  31   31   31     Sr   38  --   1.30030289E+02  3.47341028E+01  1.29560620E-01  8.33921064E+00
  32   32   32     Sr   38  --   1.23955530E+02  4.18331423E+01 -3.75081415E+00  8.35062139E+00
  33   33   33     Sr   38  --   1.24290500E+02  3.50520160E+01 -8.65540278E-02  8.35149520E+00
  34   34   34     Eu   63  --   1.32854297E+02  6.04195590E+01 -4.34318277E+00  1.54132268E+01
  35   35   35     Eu   63  --   1.32924480E+02  5.69196265E+01  3.81483650E-01  1.53971271E+01
  36   36   36     Eu   63  --   1.28053826E+02  5.87385568E+01 -5.67997856E-01  1.54136124E+01
------------------------------------------------------------------------------------------------
  Sum                            6.01815363E+03  8.91351757E+02 -2.60380606E-12  3.26000001E+02
```

The error bar is the root of the sum of the squares of the two changes in each element's mean. It covers the settings and the choice between these two functionals, and not the choice of how to divide space.

| Element | First run (e) | Lighter settings (e) | HSE06 (e) | ± |
| --- | --- | --- | --- | --- |
| Sr | +1.645 | +1.650 | +1.652 | 0.005 |
| Eu | +1.582 | +1.588 | +1.592 | 0.007 |
| Mn | +1.463 | +1.470 | +1.451 | 0.020 |
| Co | +1.281 | +1.286 | +1.275 | 0.011 |
| Cl | -0.784 | -0.787 | -0.786 | 0.003 |

Hirshfeld's rule divides space otherwise. It shares the density at each point among the atoms in proportion to their free, neutral densities, and usually gives smaller charges. Here it was applied to the smooth valence density of the first run.

```
* Integrated atomic properties
# Integrable properties 1 to 4
# Id   cp   ncp   Name  Z   mult     Volume            Pop             Lap          electrons
  1    1    1      Cl   17  --   1.38868779E+02  1.74848751E+01 -1.42290593E+00  7.12913620E+00
  2    2    2      Cl   17  --   1.23834792E+02  1.68391305E+01 -1.36924405E+00  7.12632994E+00
  3    3    3      Cl   17  --   1.55214279E+02  1.69334898E+01 -1.34215388E+00  7.14309074E+00
  4    4    4      Cl   17  --   1.42737205E+02  1.69746193E+01 -1.25805663E+00  7.12036585E+00
  5    5    5      Cl   17  --   1.41397729E+02  1.69097792E+01 -1.51027817E+00  7.16379605E+00
  6    6    6      Cl   17  --   1.41517850E+02  1.68404574E+01 -1.55410981E+00  7.13968626E+00
  7    7    7      Cl   17  --   1.35746620E+02  1.79525384E+01 -1.48055468E+00  7.13898187E+00
  8    8    8      Cl   17  --   1.38596088E+02  1.71276219E+01 -1.55459615E+00  7.13547369E+00
  9    9    9      Cl   17  --   1.40897096E+02  1.68772503E+01 -1.25058399E+00  7.10279467E+00
  10   10   10     Cl   17  --   1.49889563E+02  1.74786285E+01 -1.50586339E+00  7.16624585E+00
  11   11   11     Cl   17  --   1.46458207E+02  1.71957763E+01 -1.48348230E+00  7.17133404E+00
  12   12   12     Cl   17  --   1.56052854E+02  1.68749377E+01 -1.39991411E+00  7.20788216E+00
  13   13   13     Cl   17  --   1.34393356E+02  1.68521802E+01 -1.49013212E+00  7.16477152E+00
  14   14   14     Cl   17  --   1.45617914E+02  1.68263778E+01 -1.31789346E+00  7.16775164E+00
  15   15   15     Cl   17  --   1.43346693E+02  1.69638414E+01 -1.51985414E+00  7.15831768E+00
  16   16   16     Cl   17  --   1.42714067E+02  1.68184735E+01 -1.31731370E+00  7.12286968E+00
  17   17   17     Cl   17  --   1.37394513E+02  1.72558953E+01 -1.50008584E+00  7.16426392E+00
  18   18   18     Cl   17  --   1.47488927E+02  1.73207368E+01 -1.43480794E+00  7.16946971E+00
  19   19   19     Cl   17  --   1.33270860E+02  1.70742422E+01 -1.44898440E+00  7.16248591E+00
  20   20   20     Cl   17  --   1.29532061E+02  1.71350055E+01 -1.44406378E+00  7.09915218E+00
  21   21   21     Cl   17  --   1.38636430E+02  1.73727296E+01 -1.41024886E+00  7.13573262E+00
  22   22   22     Cl   17  --   1.45137858E+02  1.71035193E+01 -1.43524752E+00  7.14214125E+00
  23   23   23     Cl   17  --   1.32495297E+02  1.69144299E+01 -1.48629290E+00  7.12502688E+00
  24   24   24     Cl   17  --   1.46050917E+02  1.69225775E+01 -1.40503028E+00  7.19423181E+00
  25   25   25     Mn   25  --   1.65399518E+02  2.37421986E+01  1.94722916E+00  1.46446669E+01
  26   26   26     Mn   25  --   1.51270716E+02  2.38976617E+01  2.03788222E+00  1.46950536E+01
  27   27   27     Co   27  --   1.46015591E+02  2.64875049E+01  1.44213153E+00  1.66743070E+01
  28   28   28     Sr   38  --   2.44036535E+02  3.81010558E+01  3.26291014E+00  9.68577697E+00
  29   29   29     Sr   38  --   2.45479256E+02  3.65339787E+01  3.25276442E+00  9.70764871E+00
  30   30   30     Sr   38  --   2.41501834E+02  3.61771870E+01  3.26701819E+00  9.70267571E+00
  31   31   31     Sr   38  --   2.53389527E+02  3.62799914E+01  3.26977530E+00  9.68001712E+00
  32   32   32     Sr   38  --   2.40047063E+02  3.63827316E+01  3.28628058E+00  9.70497392E+00
  33   33   33     Sr   38  --   2.40264196E+02  3.75728800E+01  3.26834737E+00  9.70514590E+00
  34   34   34     Eu   63  --   2.41000566E+02  6.18643762E+01  3.02060603E+00  1.67390561E+01
  35   35   35     Eu   63  --   2.40060105E+02  7.20488004E+01  3.14338757E+00  1.67398633E+01
  36   36   36     Eu   63  --   2.22398770E+02  6.12843891E+01  3.14336551E+00  1.67694843E+01
------------------------------------------------------------------------------------------------
  Sum                            6.01815363E+03  9.00421869E+02 -2.79031198E-09  3.26000002E+02
```

critic2 took 32.8 s, reading the grids included, with 16 threads (Intel(R) Xeon(R) Processor @ 2.80GHz).

| Element | Valence | Mean N | Hirshfeld charge (e) | Bader charge (e) |
| --- | --- | --- | --- | --- |
| Sr | 10 | 9.698 | +0.302 | +1.645 |
| Eu | 17 | 16.750 | +0.251 | +1.582 |
| Mn | 15 | 14.670 | +0.330 | +1.463 |
| Co | 17 | 16.674 | +0.326 | +1.281 |
| Cl | 7 | 7.148 | -0.148 | -0.784 |

The nominal charges are oxidation states that were assumed with the composition, and not calculated, so they need not be this structure's. Against them the mean Bader charges are Sr +1.65 for +2 (82%), Eu +1.58 for +2 (79%), Mn +1.46 for +2 (73%), Co +1.28 for +2 (64%) and Cl -0.78 for -1 (78%).

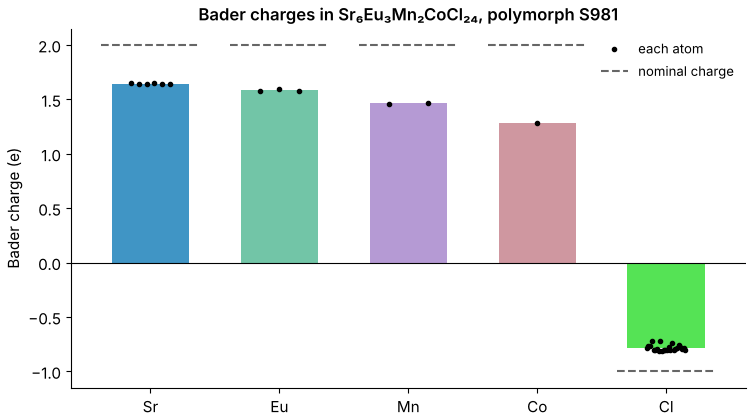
The Bader charge of each atom (dots) and each element's mean (bars), with the assumed nominal charges (dashed).

Neighbours are pairs with no third atom in the sphere that they span, and within 1.2 times either atom's nearest distance, with each distance scaled by the two covalent radii. A contact with under a fifth of the density of the densest one between the same elements is left out, as is one whose line dips twice. Along each pair's straight line the density of all electrons was interpolated, and its least value found. That lies close to the bond critical point of an unbent bond. It is low where closed shells touch, and higher where electrons are shared. Its place divides the distance into two radii.

| Pair | Distance (Å) | In the cell | Least density (e/Å³) | First radius (Å) | Second radius (Å) |
| --- | --- | --- | --- | --- | --- |
| Co–Cl4 | 2.342 | 1 | 0.424 | 1.03 | 1.31 |
| Co–Cl16 | 2.356 | 1 | 0.408 | 1.04 | 1.32 |
| Co–Cl9 | 2.436 | 1 | 0.337 | 1.07 | 1.36 |
| Co–Cl20 | 2.447 | 1 | 0.322 | 1.08 | 1.37 |
| Mn1–Cl1 | 2.413 | 1 | 0.372 | 1.09 | 1.33 |
| Mn1–Cl3 | 2.423 | 1 | 0.372 | 1.09 | 1.33 |
| Mn1–Cl2 | 2.430 | 1 | 0.365 | 1.09 | 1.34 |
| Mn2–Cl14 | 2.442 | 1 | 0.353 | 1.10 | 1.34 |
| Mn2–Cl22 | 2.470 | 1 | 0.331 | 1.11 | 1.36 |
| Mn2–Cl21 | 2.514 | 1 | 0.301 | 1.13 | 1.38 |
| Mn1–Cl9 | 2.520 | 1 | 0.302 | 1.13 | 1.39 |
| Mn2–Cl23 | 2.591 | 1 | 0.257 | 1.17 | 1.43 |
| Mn2–Cl7 | 2.617 | 1 | 0.244 | 1.18 | 1.44 |
| Mn2–Cl8 | 2.660 | 1 | 0.221 | 1.20 | 1.46 |
| Mn1–Cl18 | 2.868 | 1 | 0.151 | 1.29 | 1.58 |
| Eu3–Cl13 | 2.836 | 1 | 0.221 | 1.39 | 1.45 |
| Eu1–Cl5 | 2.855 | 1 | 0.212 | 1.40 | 1.46 |
| Eu2–Cl17 | 2.855 | 1 | 0.211 | 1.40 | 1.46 |
| Eu1–Cl19 | 2.858 | 1 | 0.211 | 1.40 | 1.46 |
| Eu1–Cl15 | 2.874 | 1 | 0.203 | 1.41 | 1.47 |
| Eu1–Cl18 | 2.901 | 1 | 0.195 | 1.42 | 1.48 |
| Eu1–Cl21 | 2.909 | 1 | 0.190 | 1.43 | 1.48 |
| Eu1–Cl23 | 2.919 | 1 | 0.181 | 1.43 | 1.49 |
| Eu2–Cl4 | 2.920 | 1 | 0.184 | 1.43 | 1.49 |
| Eu3–Cl2 | 2.921 | 1 | 0.182 | 1.43 | 1.49 |
| Eu1–Cl24 | 2.937 | 1 | 0.178 | 1.44 | 1.50 |
| Eu2–Cl2 | 2.944 | 1 | 0.174 | 1.44 | 1.50 |
| Eu2–Cl19 | 2.959 | 1 | 0.170 | 1.45 | 1.51 |
| Eu3–Cl20 | 2.966 | 1 | 0.159 | 1.45 | 1.51 |
| Eu2–Cl10 | 2.967 | 1 | 0.170 | 1.45 | 1.51 |
| Eu3–Cl19 | 2.993 | 1 | 0.159 | 1.47 | 1.53 |
| Eu3–Cl11 | 3.013 | 1 | 0.153 | 1.48 | 1.54 |
| Eu3–Cl10 | 3.015 | 1 | 0.153 | 1.48 | 1.54 |
| Eu3–Cl23 | 3.019 | 1 | 0.149 | 1.48 | 1.54 |
| Eu2–Cl11 | 3.054 | 1 | 0.142 | 1.50 | 1.56 |
| Eu3–Cl18 | 3.069 | 1 | 0.134 | 1.50 | 1.57 |
| Eu2–Cl3 | 3.111 | 1 | 0.121 | 1.52 | 1.59 |
| Eu2–Cl7 | 3.116 | 1 | 0.119 | 1.53 | 1.59 |
| Eu3–Cl21 | 3.122 | 1 | 0.120 | 1.53 | 1.59 |
| Eu2–Cl9 | 3.525 | 1 | 0.051 | 1.69 | 1.83 |
| Sr4–Cl12 | 2.819 | 1 | 0.208 | 1.35 | 1.47 |
| Sr2–Cl24 | 2.847 | 1 | 0.195 | 1.37 | 1.48 |
| Sr1–Cl16 | 2.876 | 1 | 0.180 | 1.38 | 1.50 |
| Sr3–Cl14 | 2.889 | 1 | 0.177 | 1.39 | 1.50 |
| Sr4–Cl22 | 2.909 | 1 | 0.171 | 1.40 | 1.51 |
| Sr4–Cl20 | 2.910 | 1 | 0.167 | 1.40 | 1.51 |
| Sr6–Cl12 | 2.911 | 1 | 0.171 | 1.40 | 1.51 |
| Sr3–Cl24 | 2.930 | 1 | 0.164 | 1.41 | 1.52 |
| Sr4–Cl17 | 2.944 | 1 | 0.158 | 1.41 | 1.53 |
| Sr1–Cl7 | 2.950 | 1 | 0.157 | 1.42 | 1.53 |
| Sr2–Cl17 | 2.950 | 1 | 0.153 | 1.42 | 1.53 |
| Sr1–Cl15 | 2.954 | 1 | 0.155 | 1.42 | 1.54 |
| Sr6–Cl19 | 2.962 | 1 | 0.153 | 1.42 | 1.54 |
| Sr3–Cl13 | 2.963 | 1 | 0.150 | 1.42 | 1.54 |
| Sr2–Cl12 | 2.973 | 1 | 0.148 | 1.43 | 1.55 |
| Sr6–Cl1 | 2.984 | 1 | 0.143 | 1.43 | 1.55 |
| Sr5–Cl13 | 2.987 | 1 | 0.143 | 1.43 | 1.55 |
| Sr5–Cl5 | 2.988 | 1 | 0.143 | 1.43 | 1.55 |
| Sr2–Cl8 | 2.990 | 1 | 0.142 | 1.44 | 1.55 |
| Sr3–Cl6 | 2.992 | 1 | 0.141 | 1.44 | 1.56 |
| Sr2–Cl6 | 2.993 | 1 | 0.139 | 1.44 | 1.56 |
| Sr5–Cl2 | 2.995 | 1 | 0.139 | 1.44 | 1.56 |
| Sr1–Cl5 | 3.003 | 1 | 0.137 | 1.44 | 1.56 |
| Sr5–Cl15 | 3.010 | 1 | 0.134 | 1.44 | 1.57 |
| Sr5–Cl11 | 3.016 | 1 | 0.134 | 1.45 | 1.57 |
| Sr2–Cl14 | 3.020 | 1 | 0.133 | 1.45 | 1.57 |
| Sr1–Cl13 | 3.021 | 1 | 0.134 | 1.45 | 1.57 |
| Sr3–Cl1 | 3.021 | 1 | 0.131 | 1.45 | 1.57 |
| Sr3–Cl8 | 3.024 | 1 | 0.130 | 1.45 | 1.57 |
| Sr6–Cl20 | 3.046 | 1 | 0.123 | 1.46 | 1.58 |
| Sr6–Cl17 | 3.052 | 1 | 0.124 | 1.46 | 1.59 |
| Sr5–Cl7 | 3.077 | 1 | 0.119 | 1.45 | 1.63 |
| Sr4–Cl11 | 3.100 | 1 | 0.112 | 1.46 | 1.64 |
| Sr6–Cl4 | 3.116 | 1 | 0.109 | 1.46 | 1.65 |
| Sr5–Cl8 | 3.130 | 1 | 0.104 | 1.47 | 1.66 |
| Sr6–Cl6 | 3.130 | 1 | 0.105 | 1.50 | 1.63 |
| Sr5–Cl3 | 3.142 | 1 | 0.102 | 1.48 | 1.67 |
| Sr2–Cl5 | 3.148 | 1 | 0.102 | 1.48 | 1.67 |
| Sr3–Cl15 | 3.153 | 1 | 0.101 | 1.48 | 1.67 |
| Sr5–Cl23 | 3.203 | 1 | 0.090 | 1.51 | 1.70 |
| Sr4–Cl9 | 3.218 | 1 | 0.081 | 1.54 | 1.67 |
| Sr1–Cl21 | 3.229 | 1 | 0.083 | 1.52 | 1.71 |
| Sr1–Cl10 | 3.232 | 1 | 0.084 | 1.52 | 1.71 |
| Sr6–Cl10 | 3.236 | 1 | 0.084 | 1.52 | 1.72 |
| Sr3–Cl16 | 3.243 | 1 | 0.078 | 1.56 | 1.69 |
| Sr6–Cl18 | 3.269 | 1 | 0.078 | 1.54 | 1.73 |
| Sr1–Cl22 | 3.276 | 1 | 0.076 | 1.54 | 1.74 |
| Sr2–Cl22 | 3.286 | 1 | 0.072 | 1.54 | 1.74 |
| Sr4–Cl1 | 3.384 | 1 | 0.060 | 1.59 | 1.79 |
| Sr4–Cl16 | 3.394 | 1 | 0.059 | 1.60 | 1.80 |
| Sr6–Co | 3.780 | 1 | 0.045 | 1.74 | 2.04 |
| Sr5–Mn2 | 3.959 | 1 | 0.039 | 1.82 | 2.14 |

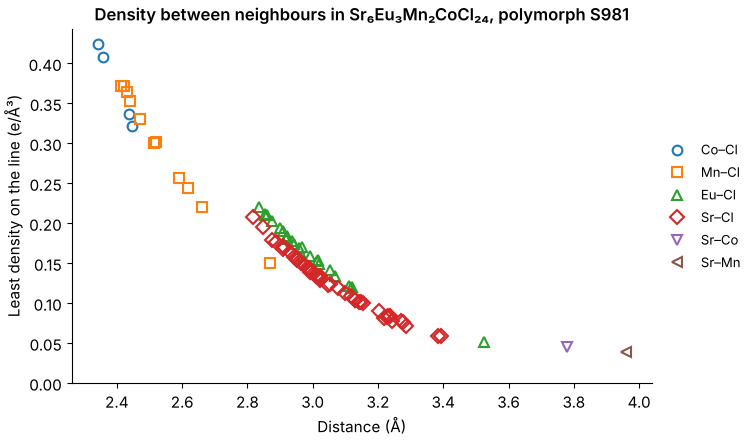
The least electron density on the straight line between each pair of neighbours, against their distance.

This is the density in e/Å³ along the densest contact of each pair of elements, against the share of the way from the first atom to the second.

| Share | Co–Cl, 2.34 Å | Mn–Cl, 2.41 Å | Eu–Cl, 2.84 Å | Sr–Cl, 2.82 Å | Sr–Co, 3.78 Å | Sr–Mn, 3.96 Å |
| --- | --- | --- | --- | --- | --- | --- |
| 0.15 | 21.3 | 17.2 | 21.5 | 9.45 | 3.62 | 3.26 |
| 0.20 | 9.38 | 8.54 | 6.33 | 3.64 | 1.75 | 1.5 |
| 0.25 | 3.68 | 3.63 | 3.05 | 2.14 | 0.733 | 0.584 |
| 0.30 | 1.51 | 1.54 | 1.57 | 1.17 | 0.28 | 0.211 |
| 0.35 | 0.73 | 0.728 | 0.786 | 0.609 | 0.113 | 0.0843 |
| 0.40 | 0.473 | 0.439 | 0.41 | 0.33 | 0.0587 | 0.0469 |
| 0.45 | 0.425 | 0.372 | 0.253 | 0.222 | 0.0458 | 0.0391 |
| 0.50 | 0.483 | 0.417 | 0.222 | 0.215 | 0.048 | 0.041 |
| 0.55 | 0.618 | 0.54 | 0.272 | 0.279 | 0.058 | 0.0473 |
| 0.60 | 0.832 | 0.747 | 0.401 | 0.415 | 0.0761 | 0.0571 |
| 0.65 | 1.14 | 1.05 | 0.63 | 0.651 | 0.113 | 0.0764 |
| 0.70 | 1.52 | 1.45 | 0.992 | 1.01 | 0.197 | 0.125 |
| 0.75 | 1.92 | 1.87 | 1.49 | 1.51 | 0.45 | 0.285 |
| 0.80 | 2.53 | 2.41 | 2 | 2.01 | 1.38 | 0.948 |
| 0.85 | 7.17 | 6.23 | 3.26 | 3.33 | 5.38 | 3.86 |

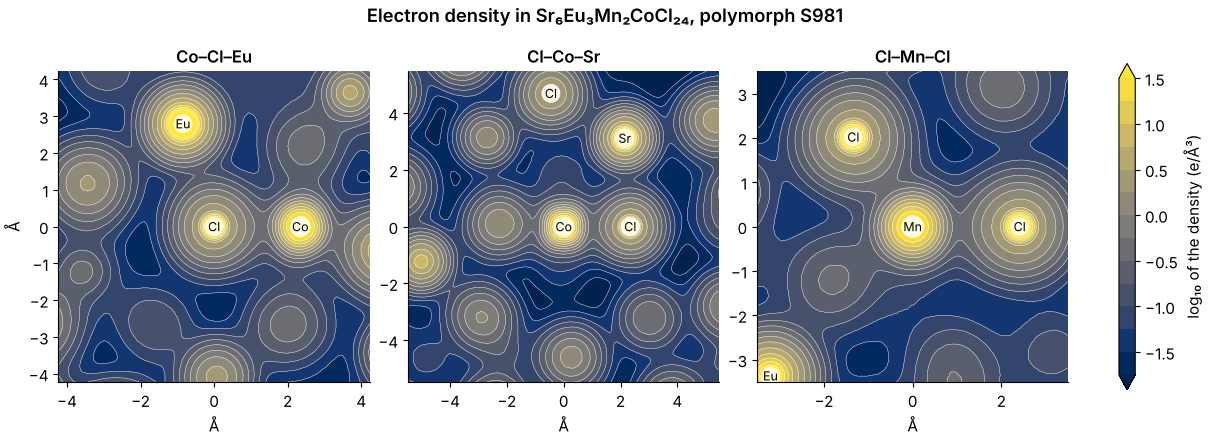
The density of all electrons in planes through Co–Cl–Eu, Cl–Co–Sr and Cl–Mn–Cl, with contours a quarter of a decade apart. Atoms within 0.35 Å of a plane are labelled.

The electron localisation function, ELF, is near 1 where electrons pair, 0.5 in a uniform gas, and near 0 between closed shells. It was found from the smooth valence orbitals, as the mean of the two spins', on a grid of 54×54×72 points, so it is only qualitative near a nucleus, and means nothing inside the cores. These are its values along the same lines.

| Share | Co–Cl | Mn–Cl | Eu–Cl | Sr–Cl | Sr–Co | Sr–Mn |
| --- | --- | --- | --- | --- | --- | --- |
| 0.25 | 0.38 | 0.63 | 0.78 | 0.88 | 0.81 | 0.77 |
| 0.30 | 0.21 | 0.39 | 0.72 | 0.83 | 0.50 | 0.39 |
| 0.35 | 0.11 | 0.17 | 0.57 | 0.62 | 0.11 | 0.06 |
| 0.40 | 0.09 | 0.10 | 0.29 | 0.27 | 0.02 | 0.02 |
| 0.45 | 0.22 | 0.20 | 0.11 | 0.09 | 0.02 | 0.02 |
| 0.50 | 0.49 | 0.45 | 0.11 | 0.16 | 0.03 | 0.03 |
| 0.55 | 0.72 | 0.69 | 0.34 | 0.43 | 0.05 | 0.04 |
| 0.60 | 0.83 | 0.82 | 0.69 | 0.75 | 0.07 | 0.05 |
| 0.65 | 0.86 | 0.87 | 0.84 | 0.85 | 0.10 | 0.05 |
| 0.70 | 0.86 | 0.87 | 0.88 | 0.88 | 0.17 | 0.07 |
| 0.75 | 0.81 | 0.84 | 0.88 | 0.88 | 0.31 | 0.11 |

| Pair | Mean ELF where the density is least |
| --- | --- |
| Co–Cl | 0.16 |
| Mn–Cl | 0.19 |
| Eu–Cl | 0.08 |
| Sr–Cl | 0.06 |
| Sr–Co | 0.02 |
| Sr–Mn | 0.02 |

Its maxima above 0.6 that lie over 0.45 Å from every nucleus mark bonding pairs, lone pairs, or the closed outer shell of an anion or a cation. One this close to a heavy atom can lie inside its core. In a void with almost no density the function is unreliable. Those over 0.5 Å beyond the nearest atom's covalent radius aren't listed. This is the highest beside each site.

| Nearest site | ELF | Fractional position | Distance (Å) | Next nearest | Its distance (Å) |
| --- | --- | --- | --- | --- | --- |
| Cl9 | 0.90 | 0.074 0.481 0.847 | 0.79 | Co | 2.65 |
| Cl16 | 0.90 | 0.463 0.407 0.111 | 0.76 | Sr3 | 2.53 |
| Cl4 | 0.90 | 0.204 0.870 0.931 | 0.76 | Co | 2.63 |
| Cl14 | 0.90 | 0.148 0.278 0.056 | 0.77 | Cl9 | 2.52 |
| Cl2 | 0.90 | 0.074 0.333 0.583 | 0.80 | Sr5 | 2.20 |
| Cl1 | 0.90 | 0.463 0.093 0.875 | 0.82 | Sr6 | 2.17 |
| Cl20 | 0.90 | 0.556 0.500 0.833 | 0.80 | Sr4 | 2.12 |
| Cl22 | 0.90 | 0.963 0.667 0.139 | 0.80 | Sr2 | 2.59 |
| Sr4 | 0.90 | 0.704 0.370 0.875 | 0.69 | Cl20 | 2.60 |
| Sr1 | 0.90 | 0.704 0.704 0.361 | 0.68 | Cl5 | 2.70 |
| Sr3 | 0.90 | 0.407 0.093 0.111 | 0.73 | Cl24 | 2.61 |
| Sr2 | 0.90 | 0.000 0.944 0.056 | 0.71 | Cl24 | 2.56 |
| Cl21 | 0.89 | 0.333 0.556 0.403 | 0.84 | Eu3 | 2.30 |
| Cl23 | 0.89 | 0.259 0.278 0.431 | 0.75 | Eu3 | 2.27 |
| Cl7 | 0.89 | 0.870 0.556 0.389 | 0.78 | Sr1 | 2.19 |
| Cl8 | 0.89 | 0.852 0.148 0.167 | 0.83 | Sr2 | 2.17 |
| Cl13 | 0.89 | 0.667 0.333 0.403 | 0.79 | Sr5 | 2.22 |
| Cl12 | 0.89 | 0.889 0.074 0.861 | 0.79 | Cl3 | 2.91 |
| Cl15 | 0.89 | 0.648 0.037 0.417 | 0.80 | Sr5 | 2.25 |
| Cl6 | 0.89 | 0.556 0.926 0.083 | 0.78 | Sr3 | 2.22 |
| Cl3 | 0.89 | 0.944 0.056 0.625 | 0.80 | Sr5 | 2.47 |
| Sr6 | 0.89 | 0.574 0.889 0.861 | 0.71 | Cl6 | 2.46 |
| Cl17 | 0.89 | 0.889 0.778 0.931 | 0.82 | Sr2 | 2.17 |
| Sr5 | 0.89 | 0.852 0.148 0.500 | 0.70 | Cl3 | 2.60 |
| Cl18 | 0.89 | 0.500 0.093 0.667 | 0.82 | Sr6 | 2.66 |
| Cl5 | 0.89 | 0.926 0.981 0.375 | 0.77 | Sr5 | 2.22 |
| Cl24 | 0.89 | 0.296 0.796 0.167 | 0.79 | Co | 2.77 |
| Cl19 | 0.89 | 0.204 0.722 0.625 | 0.76 | Eu2 | 2.20 |
| Cl10 | 0.89 | 0.648 0.815 0.583 | 0.78 | Sr6 | 2.96 |
| Cl11 | 0.89 | 0.778 0.296 0.639 | 0.79 | Sr5 | 2.43 |
| Eu1 | 0.80 | 0.352 0.926 0.444 | 0.67 | Cl15 | 2.32 |
| Eu2 | 0.80 | 0.019 0.648 0.639 | 0.67 | Cl19 | 2.50 |
| Eu3 | 0.80 | 0.370 0.463 0.528 | 0.66 | Cl21 | 2.63 |
| Mn2 | 0.72 | 0.037 0.370 0.250 | 0.46 | Cl8 | 2.23 |
| Mn1 | 0.72 | 0.241 0.259 0.792 | 0.47 | Cl1 | 2.25 |

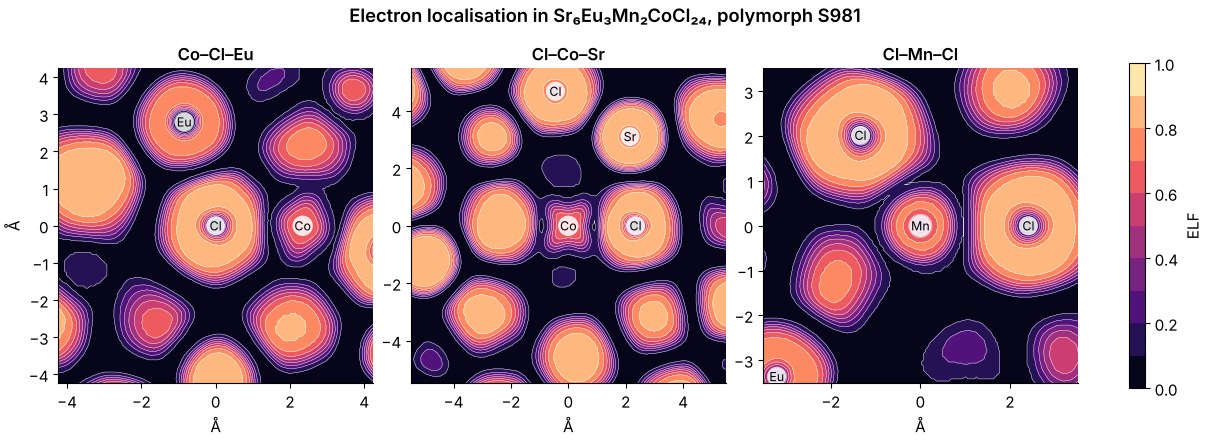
The electron localisation function of the valence electrons in planes through Co–Cl–Eu, Cl–Co–Sr and Cl–Mn–Cl. Atoms within 0.35 Å of a plane are labelled, and values inside their cores mean nothing. Any specks or ragged edges where the density is low are numerical noise.

VASP averages an electron's electrostatic energy in the smooth density over a small sphere round each nucleus. Between atoms of one element, a lower energy tends to bind the core electrons more tightly. It isn't a core level, which also feels exchange and correlation, and the true shape of the atom's own shells inside its sphere. So calculated core levels can split by more or less. These are VASP's values in eV, with the atoms in order of atomic number.

```
 average (electrostatic) potential at core
       1-150.1988       2-149.8529       3-149.6754       4-150.0782       5-149.6117
       6-150.0448       7-149.6572       8-149.8866       9-150.2056      10-149.3524
      11-149.4068      12-149.4127      13-149.5498      14-149.6228      15-149.6105
      16-150.2873      17-149.7351      18-149.3714      19-149.5287      20-150.4281
      21-149.6639      22-149.9078      23-149.6920      24-149.4716      25 -95.6579
      26 -95.3131      27 -93.7919      28 -62.0511      29 -61.8412      30 -61.9789
      31 -62.1540      32 -61.8479      33 -62.0149      34 -90.3841      35 -90.6031
      36 -90.4280
```

| Site | Energy at the core (eV) | Below the element's mean (eV) | Madelung potential of the Bader charges (V) | Of the nominal charges (V) |
| --- | --- | --- | --- | --- |
| Sr1 | -62.051 | +0.07 | -12.64 | -15.55 |
| Sr2 | -61.841 | -0.14 | -12.46 | -15.35 |
| Sr3 | -61.979 | 0.00 | -12.42 | -15.31 |
| Sr4 | -62.154 | +0.17 | -12.32 | -15.13 |
| Sr5 | -61.848 | -0.13 | -12.67 | -15.68 |
| Sr6 | -62.015 | +0.03 | -12.13 | -14.92 |
| Eu1 | -90.384 | -0.09 | -12.80 | -16.22 |
| Eu2 | -90.603 | +0.13 | -12.85 | -16.29 |
| Eu3 | -90.428 | -0.04 | -12.74 | -16.19 |
| Mn1 | -95.658 | +0.17 | -12.86 | -17.18 |
| Mn2 | -95.313 | -0.17 | -13.26 | -17.50 |
| Co | -93.792 | 0.00 | -11.41 | -16.56 |
| Cl1 | -150.199 | +0.44 | +7.43 | +9.57 |
| Cl2 | -149.853 | +0.09 | +7.09 | +9.34 |
| Cl3 | -149.675 | -0.09 | +6.00 | +7.81 |
| Cl4 | -150.078 | +0.32 | +6.54 | +9.39 |
| Cl5 | -149.612 | -0.15 | +6.85 | +8.33 |
| Cl6 | -150.045 | +0.28 | +7.51 | +9.56 |
| Cl7 | -149.657 | -0.10 | +6.62 | +8.36 |
| Cl8 | -149.887 | +0.13 | +7.53 | +9.29 |
| Cl9 | -150.206 | +0.45 | +6.39 | +9.39 |
| Cl10 | -149.352 | -0.41 | +6.07 | +7.30 |
| Cl11 | -149.407 | -0.35 | +6.28 | +7.61 |
| Cl12 | -149.413 | -0.35 | +6.52 | +7.82 |
| Cl13 | -149.550 | -0.21 | +6.82 | +8.31 |
| Cl14 | -149.623 | -0.14 | +6.70 | +8.74 |
| Cl15 | -149.611 | -0.15 | +6.67 | +8.08 |
| Cl16 | -150.287 | +0.53 | +6.92 | +9.67 |
| Cl17 | -149.735 | -0.03 | +7.12 | +8.67 |
| Cl18 | -149.371 | -0.39 | +6.22 | +7.88 |
| Cl19 | -149.529 | -0.23 | +6.67 | +8.35 |
| Cl20 | -150.428 | +0.67 | +7.81 | +10.64 |
| Cl21 | -149.664 | -0.10 | +6.36 | +8.40 |
| Cl22 | -149.908 | +0.15 | +7.02 | +8.99 |
| Cl23 | -149.692 | -0.07 | +6.98 | +8.98 |
| Cl24 | -149.472 | -0.29 | +6.67 | +8.51 |

The Madelung potentials are Ewald sums over point charges at the other nuclei. A higher one binds electrons more tightly, but it leaves out the atom's own charge and the shapes of its neighbours, so it need not follow small shifts. Their energy, E = ½ Σ qV, is -5.06 eV per atom with the Bader charges and -8.23 with the nominal ones.

## Inelastic neutron scattering of polymorph S981

The phonons here are calculated in the learned interatomic potential that was used for the structure search.

A neutron that creates a phonon loses that phonon's energy, so the scattering at each momentum transfer Q maps the spectrum. For one mode of angular frequency ω and eigenvector e, the strength is |Σ b·exp(−Q·U·Q/2)·(Q·e)/√m|²·(n + 1)·ħ/(2ω). Σ runs over the primitive cell's N atoms, b is the natural element's coherent scattering length in pymatgen's table, U the atom's mean square displacement, m its mass and n the mode's occupation. The dynamical matrix is taken at Q with the atoms' positions in its phases, so e already holds the phase factor through which the atoms interfere. S(Q, E) is the sum of the strengths in an energy bin, averaged over the directions of Q, and divided by N and by the bin's width. Modes under 0.1 THz are left out.

### Polymorph S981

The phonons are the learned potential's, from a supercell of 252 atoms. In each of 40 shells of Q, 0.25 1/Å thick, 100 vectors were drawn at random. The table gives S(Q, E) in thousandths of fm² per meV and atom, averaged over ranges of Q in 1/Å. Empty rows are skipped. Below the optical modes the scattering comes from few of the vectors, and is the least sure. Warming fills the low modes, but its thermal factor also weakens every one-phonon line, so the warm spectrum can lie under the cold one at high energies.

| Energy (meV) | 20 K, Q 0 to 2 | 20 K, Q 2 to 4 | 20 K, Q 4 to 6 | 20 K, Q 6 to 8 | 20 K, Q 8 to 10 | 300 K, Q 2 to 10 |
| --- | --- | --- | --- | --- | --- | --- |
| 0.0 to 1.0 | 0.2 | 20.4 | 50.0 | 166.6 | 78.0 | 498.8 |
| 1.0 to 1.9 | 0.6 | 31.8 | 81.2 | 220.4 | 218.4 | 683.4 |
| 1.9 to 2.9 | 1.1 | 39.8 | 95.2 | 226.5 | 264.5 | 620.9 |
| 2.9 to 3.9 | 3.4 | 81.2 | 198.9 | 340.2 | 542.7 | 919.3 |
| 3.9 to 4.8 | 5.1 | 91.3 | 235.6 | 399.9 | 608.3 | 893.8 |
| 4.8 to 5.8 | 6.7 | 93.2 | 237.9 | 463.7 | 685.0 | 836.4 |
| 5.8 to 6.8 | 7.0 | 93.2 | 240.2 | 439.6 | 657.1 | 714.8 |
| 6.8 to 7.7 | 7.1 | 89.9 | 249.9 | 421.5 | 601.0 | 625.1 |
| 7.7 to 8.7 | 7.3 | 94.2 | 238.9 | 430.3 | 614.8 | 577.2 |
| 8.7 to 9.6 | 8.0 | 88.8 | 238.5 | 418.4 | 624.6 | 513.6 |
| 9.6 to 10.6 | 7.5 | 77.5 | 200.6 | 335.8 | 515.4 | 386.4 |
| 10.6 to 11.6 | 9.7 | 87.7 | 220.1 | 410.2 | 579.7 | 412.0 |
| 11.6 to 12.5 | 10.4 | 92.1 | 231.2 | 428.7 | 612.4 | 406.0 |
| 12.5 to 13.5 | 12.4 | 93.2 | 251.1 | 440.8 | 652.5 | 405.9 |
| 13.5 to 14.5 | 11.7 | 94.9 | 243.6 | 412.6 | 609.1 | 368.7 |
| 14.5 to 15.4 | 12.1 | 97.0 | 244.7 | 454.1 | 644.9 | 375.1 |
| 15.4 to 16.4 | 12.5 | 96.1 | 250.8 | 439.6 | 637.9 | 358.5 |
| 16.4 to 17.4 | 14.6 | 104.4 | 260.9 | 464.4 | 685.5 | 366.4 |
| 17.4 to 18.3 | 12.8 | 85.5 | 218.6 | 382.0 | 581.3 | 295.5 |
| 18.3 to 19.3 | 11.5 | 76.0 | 199.2 | 366.5 | 533.7 | 269.0 |
| 19.3 to 20.3 | 11.4 | 81.7 | 210.5 | 362.9 | 521.8 | 264.8 |
| 20.3 to 21.2 | 11.9 | 80.0 | 207.1 | 363.1 | 529.4 | 257.2 |
| 21.2 to 22.2 | 12.2 | 76.4 | 191.9 | 349.6 | 501.2 | 236.4 |
| 22.2 to 23.1 | 8.5 | 52.4 | 134.8 | 227.9 | 349.6 | 158.4 |
| 23.1 to 24.1 | 9.0 | 53.8 | 135.9 | 245.3 | 365.9 | 161.6 |
| 24.1 to 25.1 | 11.1 | 63.0 | 155.5 | 285.8 | 410.5 | 183.4 |
| 25.1 to 26.0 | 13.4 | 71.7 | 178.9 | 337.5 | 483.4 | 210.3 |
| 26.0 to 27.0 | 10.5 | 53.6 | 140.8 | 255.5 | 354.1 | 155.5 |
| 27.0 to 28.0 | 10.7 | 56.3 | 143.6 | 246.4 | 383.0 | 156.4 |
| 28.0 to 28.9 | 8.8 | 44.3 | 118.9 | 205.2 | 291.3 | 122.7 |
| 28.9 to 29.9 | 6.1 | 33.1 | 81.8 | 145.1 | 206.4 | 85.7 |
| 29.9 to 30.9 | 7.0 | 37.0 | 95.2 | 169.8 | 248.7 | 101.9 |
| 30.9 to 31.8 | 3.7 | 20.0 | 49.9 | 87.9 | 136.4 | 51.7 |
| 31.8 to 32.8 | 4.5 | 25.1 | 61.6 | 109.8 | 164.1 | 61.8 |
| 32.8 to 33.8 | 0.1 | 1.1 | 2.0 | 4.2 | 8.3 | 2.6 |
| 34.7 to 35.7 | 1.7 | 8.0 | 21.5 | 34.3 | 57.1 | 19.5 |
| 35.7 to 36.6 | 0.3 | 2.3 | 6.2 | 9.2 | 13.1 | 5.5 |
| 36.6 to 37.6 | 1.1 | 7.4 | 16.9 | 29.7 | 50.3 | 17.4 |

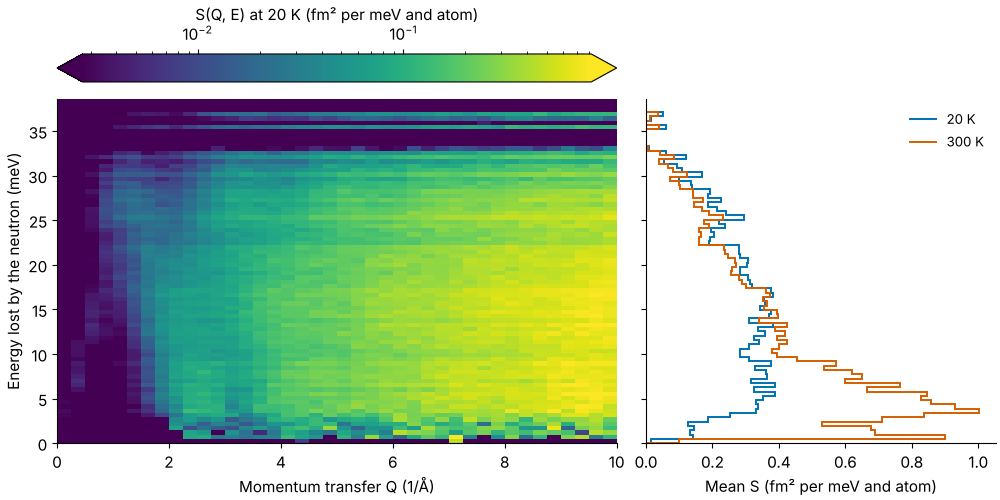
The coherent one-phonon scattering by a powder of S981 at 20 K (left, on a logarithmic scale), and its mean over Q from 2 to 10 1/Å at two temperatures (right). The speckle comes from sampling 100 vectors in each shell of Q.

These are the peaks of the mean spectrum at 20 K. A peak is a bin, 0.48 meV wide, that stands over three combined standard errors above the dip between it and any higher one. The search starts after the first bin that lies wholly above 0.1 THz, and at most the ten highest are listed.

| Energy (meV) | THz | S (fm² per meV and atom) | Standard error of S over ten batches of directions |
| --- | --- | --- | --- |
| 5.5 | 1.34 | 0.3876 | ±0.0083 |
| 6.5 | 1.57 | 0.3894 | ±0.0048 |
| 7.5 | 1.81 | 0.3650 | ±0.0045 |
| 8.9 | 2.16 | 0.3746 | ±0.0046 |
| 12.3 | 2.97 | 0.3580 | ±0.0051 |
| 13.3 | 3.21 | 0.3823 | ±0.0048 |
| 14.7 | 3.56 | 0.3774 | ±0.0057 |
| 16.6 | 4.02 | 0.3825 | ±0.0056 |
| 20.5 | 4.96 | 0.3064 | ±0.0048 |
| 25.3 | 6.12 | 0.2941 | ±0.0037 |

### Limits

As a test, six supercells were drawn from the harmonic phonons' own distribution of displacements, with zero-point motion. This is the rms force that the harmonic constants miss in them, as a share of the whole, at the first of 100, 300 and 600 K where it passes 40%. A large share need not shift an element's mean frequency much.

| T (K) | All atoms of S981 | Cl | Mn | Co | Sr | Eu |
| --- | --- | --- | --- | --- | --- | --- |
| 300 | 36% | 34% | 34% | 54% | 36% | 34% |
| 600 | 45% | 43% | 51% | 52% | 47% | 48% |

The bars cover the sampling alone. Incoherent scattering, absorption, scattering by several phonons and the modes' widths are left out, as is which Q and E an instrument can reach. For these phonons DFT's structure of S981 was relaxed afresh in the learned potential, which changed it by −0.5% in volume and up to 0.37 Å in an atom's place. The phonons are those of the result, which can differ from the search's structure too. With the force constants interpolated between the supercell's own wave vectors, S981 has imaginary modes down to 0.22i THz, which are left out of any sum that meets them. At q = (0, 0, 1/4) in the conventional cell's reciprocal axes, interpolation gives 0.22i THz, and a supercell that holds that wave vector gives 0.33 THz. So that mode is an artefact of the interpolation. In S981 45% of the rms force at 600 K isn't harmonic, so its values at that temperature and above are rough. For Co in S981 54% of the rms force isn't harmonic at 300 K, so that element's motion is rough from there. No separate long-range electric term is added to the phonons, so the splitting of longitudinal from transverse optical modes is missing at Γ and rough near it. Neutrons are strongly absorbed by natural Eu, and that absorption is left out. The potential has no spins, and magnetic scattering is left out. The scattering length of Eu is complex and depends on energy, and one real number is used for it.

## Powder patterns and thermal motion of polymorph S981

DFT here is VASP in r²SCAN+rVV10.

The phonons here are calculated in the learned interatomic potential that was used for the structure search.

A powder pattern is how a laboratory would recognise the phase. The lines' places follow from the cell by Bragg's law, λ = 2d sin θ, and their strengths from the structure factor F = Σ f·exp(−2π² g·U·g)·exp(2πi g·r), summed over the atoms. Here g is the reciprocal vector of length 1/d, r an atom's place, U its tensor of mean square displacements, and f its scattering strength. For X-rays f starts at the atomic number and falls with sin θ/λ, and for neutrons it's a fixed length, which doesn't grow with the atomic number. Both come from standard tables for neutral, natural atoms. The wavelength is set to λ = 1.5406 Å (copper Kα₁) throughout.

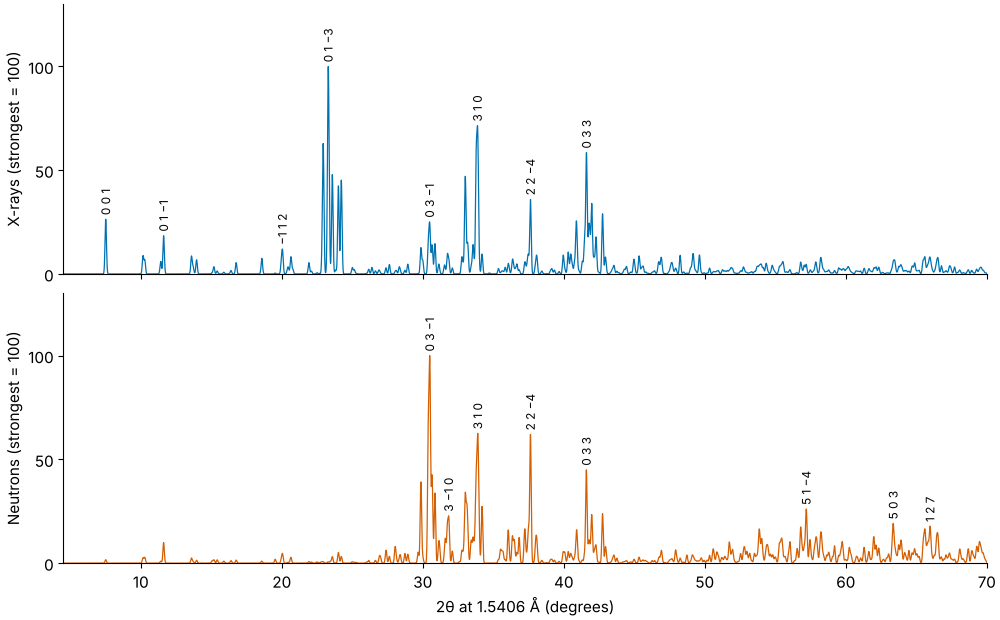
The calculated powder pattern of S981, for X-rays (top) and neutrons (bottom). Lines are given a full width of 0.12°, and some strong peaks are labelled, in the conventional cell of S981, by the reflection that adds the most at their top.

### Polymorph S981

DFT's static cell, in P1, has a = 8.726, b = 8.765 and c = 12.078 Å, with α = 98.3°, β = 101.5° and γ = 93.5°. The thermal strain comes from the learned potential's phonons in twelve strained cells. To first order it is the elastic compliance times Σ E·γ/V, where E is a mode's energy with its zero-point part, γ its Grüneisen tensor and V the volume. At 300 K that gives 0.95%, 0.88% and 0.56% along a, b and c. The cell then has a = 8.809, b = 8.842 and c = 12.146 Å, with α = 98.3°, β = 101.2° and γ = 94.0°, which is 2.4% larger in volume. The fractional coordinates are left as DFT's.

#### Thermal motion

An atom of mass m has U = Σ E·e·e*/(m·ω²), averaged over the mesh's wave vectors and summed over the branches, where E is a mode's energy with its zero-point part and e the atom's part of its eigenvector. These come from the learned potential's harmonic phonons, on a mesh of 8×8×6. A finite mesh misses a little of the longest waves' motion. At 300 K the distinct sites have the following, in Å², with B = 8π²U for the mean.

| Element and Wyckoff letter | x | y | z | Least U | Middle | Greatest | Mean U | B |
| --- | --- | --- | --- | --- | --- | --- | --- | --- |
| Cl a | 0.4316 | 0.1670 | 0.9111 | 0.0142 | 0.0146 | 0.0264 | 0.0184 | 1.45 |
| Cl a | 0.1412 | 0.3841 | 0.6318 | 0.0122 | 0.0150 | 0.0184 | 0.0152 | 1.20 |
| Cl a | 0.0168 | 0.0142 | 0.6560 | 0.0158 | 0.0209 | 0.0374 | 0.0247 | 1.95 |
| Cl a | 0.2271 | 0.8181 | 0.8822 | 0.0137 | 0.0204 | 0.0244 | 0.0195 | 1.54 |
| Cl a | 0.9420 | 0.9037 | 0.3435 | 0.0137 | 0.0161 | 0.0253 | 0.0184 | 1.45 |
| Cl a | 0.5981 | 0.8553 | 0.0626 | 0.0140 | 0.0145 | 0.0269 | 0.0185 | 1.46 |
| Cl a | 0.9468 | 0.5347 | 0.4264 | 0.0125 | 0.0151 | 0.0203 | 0.0159 | 1.26 |
| Cl a | 0.8132 | 0.2170 | 0.2034 | 0.0131 | 0.0143 | 0.0280 | 0.0184 | 1.46 |
| Cl a | 0.1137 | 0.4371 | 0.8964 | 0.0161 | 0.0172 | 0.0254 | 0.0196 | 1.55 |
| Cl a | 0.6648 | 0.7274 | 0.5789 | 0.0157 | 0.0182 | 0.0204 | 0.0181 | 1.43 |
| Cl a | 0.7626 | 0.3795 | 0.6663 | 0.0147 | 0.0156 | 0.0220 | 0.0174 | 1.38 |
| Cl a | 0.8172 | 0.0965 | 0.8896 | 0.0146 | 0.0170 | 0.0346 | 0.0221 | 1.74 |
| Cl a | 0.5832 | 0.3563 | 0.3753 | 0.0109 | 0.0155 | 0.0182 | 0.0149 | 1.18 |
| Cl a | 0.1508 | 0.2379 | 0.1082 | 0.0142 | 0.0182 | 0.0211 | 0.0178 | 1.41 |
| Cl a | 0.5779 | 0.9790 | 0.3772 | 0.0147 | 0.0161 | 0.0237 | 0.0182 | 1.43 |
| Cl a | 0.4975 | 0.4828 | 0.0980 | 0.0128 | 0.0193 | 0.0394 | 0.0238 | 1.88 |
| Cl a | 0.8374 | 0.7197 | 0.8749 | 0.0119 | 0.0168 | 0.0184 | 0.0157 | 1.24 |
| Cl a | 0.4216 | 0.1267 | 0.6332 | 0.0163 | 0.0191 | 0.0213 | 0.0189 | 1.49 |
| Cl a | 0.2816 | 0.7385 | 0.6079 | 0.0143 | 0.0150 | 0.0155 | 0.0149 | 1.18 |
| Cl a | 0.4740 | 0.5352 | 0.8117 | 0.0144 | 0.0166 | 0.0198 | 0.0170 | 1.34 |
| Cl a | 0.3135 | 0.5955 | 0.3432 | 0.0135 | 0.0160 | 0.0194 | 0.0163 | 1.29 |
| Cl a | 0.9161 | 0.5868 | 0.1429 | 0.0140 | 0.0186 | 0.0306 | 0.0211 | 1.66 |
| Cl a | 0.1967 | 0.2259 | 0.3873 | 0.0127 | 0.0150 | 0.0269 | 0.0182 | 1.44 |
| Cl a | 0.2516 | 0.8713 | 0.1777 | 0.0148 | 0.0176 | 0.0233 | 0.0186 | 1.47 |
| Mn a | 0.2048 | 0.2167 | 0.7750 | 0.0122 | 0.0200 | 0.0299 | 0.0207 | 1.63 |
| Mn a | 0.0704 | 0.4147 | 0.2571 | 0.0134 | 0.0142 | 0.0185 | 0.0154 | 1.21 |
| Co a | 0.3455 | 0.6207 | 0.9694 | 0.0126 | 0.0187 | 0.0246 | 0.0187 | 1.47 |
| Sr a | 0.6673 | 0.6651 | 0.3090 | 0.0127 | 0.0145 | 0.0243 | 0.0172 | 1.36 |
| Sr a | 0.9418 | 0.9431 | 0.0886 | 0.0121 | 0.0155 | 0.0223 | 0.0166 | 1.31 |
| Sr a | 0.4621 | 0.1364 | 0.1604 | 0.0127 | 0.0159 | 0.0220 | 0.0168 | 1.33 |
| Sr a | 0.7541 | 0.4094 | 0.9238 | 0.0133 | 0.0165 | 0.0432 | 0.0244 | 1.92 |
| Sr a | 0.8674 | 0.2023 | 0.4656 | 0.0124 | 0.0135 | 0.0204 | 0.0154 | 1.22 |
| Sr a | 0.5400 | 0.8777 | 0.8015 | 0.0115 | 0.0164 | 0.0221 | 0.0167 | 1.32 |
| Eu a | 0.2734 | 0.9159 | 0.4263 | 0.0115 | 0.0173 | 0.0204 | 0.0164 | 1.30 |
| Eu a | 0.9878 | 0.6675 | 0.6853 | 0.0120 | 0.0131 | 0.0248 | 0.0166 | 1.31 |
| Eu a | 0.4364 | 0.4478 | 0.5606 | 0.0116 | 0.0131 | 0.0155 | 0.0134 | 1.06 |

| T (K) | Mean U of Cl | Mean U of Mn | Mean U of Co | Mean U of Sr | Mean U of Eu |
| --- | --- | --- | --- | --- | --- |
| 0 | 0.0036 | 0.0029 | 0.0029 | 0.0024 | 0.0017 |
| 100 | 0.0070 | 0.0066 | 0.0068 | 0.0063 | 0.0054 |
| 200 | 0.0126 | 0.0122 | 0.0126 | 0.0120 | 0.0104 |
| 300 | 0.0184 | 0.0180 | 0.0187 | 0.0178 | 0.0155 |
| 400 | 0.0243 | 0.0239 | 0.0247 | 0.0237 | 0.0206 |
| 600 | 0.0362 | 0.0357 | 0.0370 | 0.0355 | 0.0308 |
| 900 | 0.0542 | 0.0534 | 0.0554 | 0.0531 | 0.0462 |

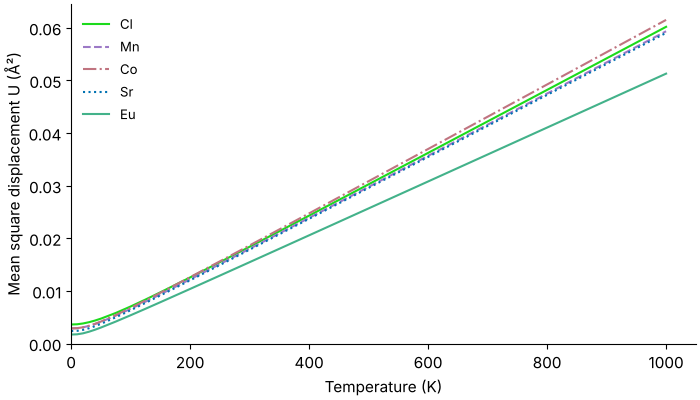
The harmonic mean square displacement along one direction in S981, averaged over directions and over each element's atoms. What remains at 0 K is zero-point motion.

#### The strongest X-ray line, worked through

For 2 0 −2, d = 3.8733 Å, so 2θ = 22.94° and sin θ/λ = 0.1291 per Å. Each element's sum is over its atoms in the calculated cell of 36, and holds their phases and thermal factors.

| Element | f (electrons) | Sum, real part | Imaginary part |
| --- | --- | --- | --- |
| Cl | 14.30 | 2.579 | 3.414 |
| Mn | 21.52 | −0.073 | −1.442 |
| Co | 23.67 | 0.014 | −0.968 |
| Sr | 33.09 | −2.390 | −4.062 |
| Eu | 56.59 | −1.101 | −2.502 |

Adding f times each sum gives |F| = 300.4 electrons. The line's strength is |F|² times the number of equivalent reflections, 2, times the Lorentz and polarisation factor (1 + cos²2θ)/(sin²θ·cos θ) = 47.7. Neutrons have the same form without the factor 1 + cos²2θ.

#### Lines

From 2θ = 3.1° to 70°, 575 distinct reflections reach 1% of the strongest for X-rays or for neutrons. These are the 150 strongest. Reflections that overlap are listed apart.

| h k l | d (Å) | 2θ (°) | Equivalents | X-ray F (electrons) | X-ray strength (strongest = 100) | Neutron F (fm) | Neutron strength (strongest = 100) |
| --- | --- | --- | --- | --- | --- | --- | --- |
| 0 0 1 | 11.7562 | 7.51 | 2 | 66.4 | 47.4 | 6.8 | 2.8 |
| 0 1 0 | 8.7032 | 10.16 | 2 | 51.2 | 15.4 | 11.3 | 4.3 |
| 1 0 0 | 8.5961 | 10.28 | 2 | 45.3 | 11.7 | 11.9 | 4.7 |
| 1 0 −1 | 7.7466 | 11.41 | 2 | 48.3 | 10.8 | 7.7 | 1.6 |
| 0 1 −1 | 7.6102 | 11.62 | 2 | 86.1 | 33.1 | 25.6 | 16.9 |
| 0 1 1 | 6.5082 | 13.59 | 2 | 68.4 | 15.2 | 14.9 | 4.2 |
| 1 0 1 | 6.3406 | 13.96 | 2 | 63.0 | 12.2 | 11.6 | 2.4 |
| 0 1 −2 | 5.2850 | 16.76 | 2 | 68.1 | 9.8 | 14.2 | 2.5 |
| 1 1 1 | 4.7695 | 18.59 | 2 | 80.6 | 11.1 | 9.9 | 1.0 |
| 1 0 2 | 4.4418 | 19.97 | 2 | 82.9 | 10.2 | 19.2 | 3.3 |
| −1 1 2 | 4.4239 | 20.06 | 2 | 111.0 | 18.0 | 28.2 | 7.0 |
| 2 0 0 | 4.2980 | 20.65 | 2 | 103.3 | 14.7 | 23.5 | 4.6 |
| 1 −2 0 | 4.0517 | 21.92 | 2 | 89.6 | 9.8 | 13.3 | 1.3 |
| 1 0 −3 | 3.8826 | 22.89 | 2 | 126.9 | 18.0 | 2.1 | 0.0 |
| 2 0 −2 | 3.8733 | 22.94 | 2 | 300.4 | 100.0 | 10.9 | 0.8 |
| 1 2 −1 | 3.8192 | 23.27 | 2 | 283.3 | 86.3 | 5.5 | 0.2 |
| 2 1 −1 | 3.8175 | 23.28 | 2 | 114.7 | 14.1 | 11.3 | 0.8 |
| 0 1 −3 | 3.8122 | 23.31 | 2 | 282.5 | 85.6 | 1.9 | 0.0 |
| 0 2 −2 | 3.8051 | 23.36 | 2 | 136.3 | 19.8 | 1.2 | 0.0 |
| −1 2 1 | 3.7692 | 23.58 | 2 | 286.8 | 86.0 | 28.8 | 5.3 |
| 1 1 2 | 3.7026 | 24.02 | 2 | 272.3 | 74.7 | 36.6 | 8.4 |
| 2 −1 1 | 3.6716 | 24.22 | 2 | 286.7 | 81.3 | 29.9 | 5.5 |
| 2 −2 0 | 3.2260 | 27.63 | 2 | 104.3 | 8.2 | 34.4 | 5.6 |
| 0 2 −3 | 3.1798 | 28.04 | 2 | 48.9 | 1.7 | 52.8 | 12.9 |
| 2 1 −3 | 3.1048 | 28.73 | 2 | 67.7 | 3.2 | 42.6 | 8.0 |
| 2 −2 1 | 3.0833 | 28.94 | 2 | 110.3 | 8.3 | 39.2 | 6.7 |
| 2 2 −1 | 3.0086 | 29.67 | 2 | 18.5 | 0.2 | 46.6 | 9.0 |
| −2 1 3 | 2.9893 | 29.87 | 2 | 188.2 | 22.5 | 127.6 | 66.9 |
| 1 0 −4 | 2.9764 | 30.00 | 2 | 133.9 | 11.3 | 33.0 | 4.4 |
| 0 0 4 | 2.9391 | 30.39 | 2 | 189.3 | 21.9 | 158.6 | 100.0 |
| 0 1 −4 | 2.9325 | 30.46 | 2 | 111.9 | 7.6 | 54.1 | 11.6 |
| 0 3 −1 | 2.9293 | 30.49 | 2 | 164.4 | 16.4 | 147.8 | 86.3 |
| 3 0 −1 | 2.9270 | 30.52 | 2 | 157.7 | 15.1 | 129.4 | 66.0 |
| 2 2 0 | 2.9136 | 30.66 | 2 | 200.3 | 24.1 | 130.7 | 66.7 |
| 1 −2 3 | 2.8949 | 30.86 | 2 | 206.9 | 25.3 | 120.6 | 56.1 |
| −2 2 2 | 2.8713 | 31.12 | 2 | 114.2 | 7.6 | 58.5 | 13.0 |
| 3 0 0 | 2.8654 | 31.19 | 2 | 59.8 | 2.1 | 51.0 | 9.9 |
| −3 1 1 | 2.8290 | 31.60 | 2 | 54.4 | 1.7 | 70.0 | 18.1 |
| 1 −3 1 | 2.8167 | 31.74 | 2 | 149.5 | 12.4 | 80.2 | 23.5 |
| 3 −1 0 | 2.8076 | 31.85 | 2 | 143.4 | 11.4 | 96.9 | 34.2 |
| 2 −2 2 | 2.7868 | 32.09 | 2 | 89.8 | 4.4 | 51.4 | 9.5 |
| 1 3 −1 | 2.7307 | 32.77 | 2 | 163.3 | 13.9 | 52.7 | 9.6 |
| 0 3 1 | 2.7159 | 32.95 | 2 | 74.2 | 2.8 | 53.0 | 9.6 |
| −1 1 4 | 2.7111 | 33.01 | 2 | 400.6 | 82.1 | 120.2 | 49.1 |
| −1 3 1 | 2.7031 | 33.11 | 2 | 87.8 | 3.9 | 83.1 | 23.4 |
| 2 0 −4 | 2.7011 | 33.14 | 2 | 115.3 | 6.7 | 53.6 | 9.7 |
| −3 1 2 | 2.6966 | 33.20 | 2 | 201.3 | 20.5 | 71.6 | 17.3 |
| 2 2 −3 | 2.6797 | 33.41 | 2 | 66.3 | 2.2 | 55.6 | 10.3 |
| 2 2 1 | 2.6766 | 33.45 | 2 | 97.8 | 4.8 | 53.5 | 9.5 |
| 1 3 0 | 2.6679 | 33.56 | 2 | 220.2 | 23.9 | 76.6 | 19.3 |
| 0 1 4 | 2.6570 | 33.71 | 2 | 28.5 | 0.4 | 61.7 | 12.5 |
| 1 3 −2 | 2.6519 | 33.77 | 2 | 121.5 | 7.2 | 36.3 | 4.3 |
| 1 −3 2 | 2.6506 | 33.79 | 2 | 422.2 | 86.7 | 131.6 | 56.5 |
| 2 1 −4 | 2.6444 | 33.87 | 2 | 88.7 | 3.8 | 55.7 | 10.1 |
| 3 1 0 | 2.6431 | 33.89 | 2 | 420.0 | 85.3 | 126.3 | 51.7 |
| 3 −1 1 | 2.6422 | 33.90 | 2 | 52.7 | 1.3 | 70.3 | 16.0 |
| 1 −1 4 | 2.6396 | 33.93 | 2 | 223.8 | 24.1 | 79.7 | 20.5 |
| 2 0 3 | 2.6363 | 33.98 | 2 | 116.4 | 6.5 | 93.0 | 27.9 |
| 1 0 4 | 2.6196 | 34.20 | 2 | 159.4 | 12.0 | 87.1 | 24.2 |
| 1 2 −4 | 2.6194 | 34.20 | 2 | 105.0 | 5.2 | 84.4 | 22.7 |
| 2 −3 0 | 2.5264 | 35.50 | 2 | 36.9 | 0.6 | 58.2 | 10.1 |
| −2 1 4 | 2.5196 | 35.60 | 2 | 70.2 | 2.1 | 49.9 | 7.4 |
| 3 −2 0 | 2.5132 | 35.70 | 2 | 65.6 | 1.9 | 51.9 | 7.9 |
| 1 3 1 | 2.4895 | 36.05 | 2 | 123.6 | 6.5 | 87.2 | 22.0 |
| 3 1 −3 | 2.4860 | 36.10 | 2 | 96.4 | 3.9 | 53.5 | 8.2 |
| −1 3 2 | 2.4695 | 36.35 | 2 | 154.4 | 9.9 | 83.4 | 19.8 |
| −2 3 1 | 2.4603 | 36.49 | 2 | 69.9 | 2.0 | 77.2 | 16.8 |
| 0 3 2 | 2.4486 | 36.67 | 2 | 141.2 | 8.1 | 50.6 | 7.2 |
| 1 2 3 | 2.4381 | 36.84 | 2 | 91.4 | 3.4 | 85.9 | 20.5 |
| 3 −2 1 | 2.4145 | 37.21 | 2 | 109.4 | 4.7 | 79.8 | 17.4 |
| 2 1 3 | 2.4111 | 37.26 | 2 | 136.4 | 7.3 | 74.9 | 15.3 |
| 1 0 −5 | 2.3980 | 37.47 | 2 | 165.6 | 10.6 | 49.4 | 6.6 |
| 3 −1 2 | 2.3967 | 37.50 | 2 | 44.2 | 0.8 | 71.2 | 13.7 |
| −3 2 2 | 2.3882 | 37.63 | 2 | 129.4 | 6.4 | 56.3 | 8.5 |
| 2 2 −4 | 2.3880 | 37.64 | 2 | 376.9 | 54.6 | 187.3 | 93.8 |
| 2 3 −1 | 2.3653 | 38.01 | 2 | 148.1 | 8.2 | 77.0 | 15.6 |
| 3 2 −1 | 2.3605 | 38.09 | 2 | 186.9 | 13.1 | 76.5 | 15.3 |
| 2 1 −5 | 2.2545 | 39.96 | 2 | 194.0 | 12.7 | 38.9 | 3.6 |
| 2 −1 4 | 2.2483 | 40.07 | 2 | 105.8 | 3.7 | 58.9 | 8.3 |
| 3 2 −3 | 2.2358 | 40.31 | 2 | 212.4 | 14.9 | 49.6 | 5.8 |
| 1 3 −4 | 2.2261 | 40.49 | 2 | 214.9 | 15.1 | 54.1 | 6.9 |
| −2 2 4 | 2.2120 | 40.76 | 2 | 165.6 | 8.8 | 42.7 | 4.2 |
| −3 2 3 | 2.2058 | 40.88 | 2 | 316.8 | 32.1 | 73.9 | 12.6 |
| −3 1 4 | 2.2030 | 40.93 | 2 | 219.1 | 15.3 | 85.6 | 16.8 |
| 0 4 0 | 2.1758 | 41.47 | 2 | 292.4 | 26.5 | 53.6 | 6.5 |
| 0 3 3 | 2.1694 | 41.60 | 2 | 454.1 | 63.4 | 165.3 | 61.1 |
| 1 −4 1 | 2.1689 | 41.61 | 2 | 165.2 | 8.4 | 31.4 | 2.2 |
| 4 0 −2 | 2.1686 | 41.61 | 2 | 195.9 | 11.8 | 66.8 | 10.0 |
| −4 1 1 | 2.1674 | 41.64 | 2 | 290.8 | 25.9 | 47.2 | 5.0 |
| 2 3 1 | 2.1607 | 41.77 | 2 | 313.7 | 30.0 | 72.8 | 11.7 |
| 1 0 5 | 2.1569 | 41.85 | 2 | 288.4 | 25.2 | 62.1 | 8.5 |
| 3 −3 0 | 2.1507 | 41.98 | 2 | 420.8 | 53.4 | 128.7 | 36.5 |
| 2 −3 3 | 2.1424 | 42.15 | 2 | 172.2 | 8.9 | 42.9 | 4.0 |
| 2 −2 4 | 2.1353 | 42.29 | 2 | 303.8 | 27.3 | 68.5 | 10.2 |
| 3 0 3 | 2.1135 | 42.75 | 2 | 424.4 | 52.1 | 138.5 | 40.9 |
| 2 2 −5 | 2.1039 | 42.95 | 2 | 170.9 | 8.4 | 67.7 | 9.7 |
| 1 4 −3 | 1.9985 | 45.34 | 2 | 166.8 | 7.0 | 9.6 | 0.2 |
| 4 0 −4 | 1.9367 | 46.87 | 2 | 180.4 | 7.7 | 43.6 | 3.5 |
| 2 −3 4 | 1.9345 | 46.93 | 2 | 186.2 | 8.1 | 66.7 | 8.1 |
| 0 2 −6 | 1.9061 | 47.67 | 2 | 175.3 | 7.0 | 39.1 | 2.7 |
| −2 4 2 | 1.8846 | 48.25 | 2 | 253.9 | 14.2 | 8.5 | 0.1 |
| 2 2 4 | 1.8513 | 49.18 | 2 | 247.7 | 12.9 | 12.8 | 0.3 |
| 4 −2 2 | 1.8358 | 49.62 | 2 | 281.3 | 16.3 | 31.9 | 1.7 |
| −3 3 4 | 1.7657 | 51.73 | 2 | 87.0 | 1.4 | 72.5 | 8.1 |
| 3 1 4 | 1.7654 | 51.74 | 2 | 75.8 | 1.1 | 72.2 | 8.0 |
| 4 −1 3 | 1.7575 | 51.99 | 2 | 75.5 | 1.1 | 67.7 | 7.0 |
| 1 −5 2 | 1.7265 | 52.99 | 2 | 67.0 | 0.8 | 73.6 | 8.0 |
| 0 1 −7 | 1.7012 | 53.85 | 2 | 126.5 | 2.7 | 78.5 | 8.9 |
| 4 −3 2 | 1.7012 | 53.85 | 2 | 44.8 | 0.3 | 78.1 | 8.8 |
| 1 5 −2 | 1.6996 | 53.90 | 2 | 129.9 | 2.9 | 93.8 | 12.6 |
| 3 4 −1 | 1.6956 | 54.04 | 2 | 74.0 | 0.9 | 99.5 | 14.2 |
| 1 −3 6 | 1.6849 | 54.41 | 2 | 77.3 | 1.0 | 78.3 | 8.7 |
| 0 2 −7 | 1.6599 | 55.30 | 2 | 136.2 | 3.0 | 70.6 | 6.9 |
| 5 1 0 | 1.6550 | 55.48 | 2 | 63.2 | 0.6 | 96.5 | 12.8 |
| −1 1 7 | 1.6395 | 56.05 | 2 | 105.5 | 1.7 | 81.4 | 9.0 |
| −2 1 7 | 1.6197 | 56.79 | 2 | 253.4 | 9.8 | 125.4 | 20.8 |
| −5 1 4 | 1.6131 | 57.05 | 2 | 206.7 | 6.4 | 82.5 | 8.9 |
| 5 1 −4 | 1.6094 | 57.19 | 2 | 227.7 | 7.8 | 155.7 | 31.7 |
| −5 2 3 | 1.6084 | 57.23 | 2 | 47.2 | 0.3 | 96.1 | 12.1 |
| 3 1 −7 | 1.6028 | 57.45 | 2 | 12.1 | 0.0 | 87.8 | 10.0 |
| 1 3 5 | 1.6024 | 57.47 | 2 | 120.0 | 2.1 | 76.5 | 7.6 |
| 1 5 −4 | 1.5950 | 57.76 | 2 | 29.3 | 0.1 | 74.3 | 7.1 |
| 2 5 −1 | 1.5921 | 57.87 | 2 | 231.8 | 7.8 | 101.3 | 13.2 |
| 1 −5 4 | 1.5835 | 58.21 | 2 | 225.7 | 7.3 | 99.7 | 12.7 |
| 1 −2 7 | 1.5816 | 58.29 | 2 | 212.7 | 6.5 | 100.3 | 12.8 |
| −4 4 2 | 1.5698 | 58.77 | 2 | 144.3 | 2.9 | 77.0 | 7.4 |
| 3 −3 5 | 1.5597 | 59.19 | 2 | 87.2 | 1.1 | 82.2 | 8.4 |
| 5 2 0 | 1.5462 | 59.76 | 2 | 95.5 | 1.2 | 85.8 | 9.0 |
| 4 2 3 | 1.5349 | 60.24 | 2 | 165.9 | 3.7 | 96.7 | 11.3 |
| 4 −3 4 | 1.4971 | 61.93 | 2 | 101.1 | 1.3 | 77.5 | 7.0 |
| −2 4 5 | 1.4958 | 61.99 | 2 | 140.3 | 2.5 | 110.4 | 14.1 |
| 1 2 −8 | 1.4886 | 62.32 | 2 | 160.2 | 3.2 | 78.0 | 7.0 |
| 2 −2 7 | 1.4685 | 63.27 | 2 | 92.6 | 1.0 | 79.8 | 7.2 |
| 2 2 −8 | 1.4673 | 63.33 | 2 | 150.9 | 2.7 | 92.3 | 9.6 |
| 5 0 3 | 1.4664 | 63.38 | 2 | 162.1 | 3.1 | 105.9 | 12.6 |
| −6 1 1 | 1.4588 | 63.75 | 2 | 213.0 | 5.3 | 113.3 | 14.3 |
| 2 5 −5 | 1.4557 | 63.90 | 2 | 142.3 | 2.4 | 82.4 | 7.5 |
| 5 3 −4 | 1.4235 | 65.52 | 2 | 180.1 | 3.6 | 87.5 | 8.2 |
| −1 6 1 | 1.4218 | 65.61 | 2 | 262.7 | 7.6 | 114.4 | 14.0 |
| 2 −6 0 | 1.4187 | 65.77 | 2 | 189.2 | 3.9 | 88.5 | 8.3 |
| 1 5 −6 | 1.4172 | 65.85 | 2 | 206.0 | 4.6 | 97.3 | 10.1 |
| 1 2 7 | 1.4150 | 65.96 | 2 | 192.4 | 4.0 | 113.0 | 13.5 |
| −6 2 2 | 1.4145 | 65.99 | 2 | 150.6 | 2.5 | 92.7 | 9.1 |
| 3 4 3 | 1.4062 | 66.43 | 2 | 252.0 | 6.8 | 102.0 | 10.9 |
| 2 1 7 | 1.4045 | 66.52 | 2 | 225.1 | 5.4 | 96.6 | 9.8 |
| 6 −2 0 | 1.4038 | 66.56 | 2 | 250.4 | 6.7 | 87.7 | 8.1 |
| 4 −3 5 | 1.3892 | 67.35 | 2 | 231.8 | 5.6 | 84.9 | 7.4 |
| 3 5 1 | 1.3763 | 68.07 | 2 | 132.2 | 1.8 | 92.2 | 8.6 |
| −2 2 8 | 1.3555 | 69.26 | 2 | 166.0 | 2.7 | 93.4 | 8.7 |
| 4 1 −8 | 1.3522 | 69.46 | 2 | 153.4 | 2.3 | 96.7 | 9.2 |

### Limits

As a test, six supercells were drawn from the harmonic phonons' own distribution of displacements, with zero-point motion. This is the rms force that the harmonic constants miss in them, as a share of the whole, at the first of 100, 300 and 600 K where it passes 40%. A large share need not shift an element's mean frequency much.

| T (K) | All atoms of S981 | Cl | Mn | Co | Sr | Eu |
| --- | --- | --- | --- | --- | --- | --- |
| 300 | 36% | 34% | 34% | 54% | 36% | 34% |
| 600 | 45% | 43% | 51% | 52% | 47% | 48% |

Texture, absorption, anomalous scattering and diffuse scattering are left out. The peaks' angles have no error bar, since the learned potential's relaxed structure is too far from DFT's for their lines to be compared. The neutron pattern is the nuclei's alone, with no magnetic lines. Neutrons are strongly absorbed by natural Eu, and that absorption is left out. For these phonons DFT's structure of S981 was relaxed afresh in the learned potential, which changed it by −0.5% in volume and up to 0.37 Å in an atom's place. Only the thermal motion and expansion come from the result, which can differ from the search's structure too. With the force constants interpolated between the supercell's own wave vectors, S981 has imaginary modes down to 0.22i THz, which are left out of any sum that meets them. At q = (0, 0, 1/4) in the conventional cell's reciprocal axes, interpolation gives 0.22i THz, and a supercell that holds that wave vector gives 0.33 THz. So that mode is an artefact of the interpolation. In S981 45% of the rms force at 600 K isn't harmonic, so its values at that temperature and above are rough. For Co in S981 54% of the rms force isn't harmonic at 300 K, so that element's motion is rough from there. No separate long-range electric term is added to the phonons, so the splitting of longitudinal from transverse optical modes is missing at Γ and rough near it. Fluorescence from Co and Mn would raise the background at this wavelength (copper Kα₁).

The expansion behind the warm cell proved to hang on the size of the strains used to find it, so that cell and its lines' angles are rough.

## Local structure and the atoms' vibrations of polymorph S981

The phonons here are calculated in the learned interatomic potential that was used for the structure search.

Total scattering and X-ray absorption fine structure see distances between atoms, blurred by vibration. Neighbours tend to move together, so the blur is less than their separate motions would give. For two atoms joined by the unit vector d, the mean square relative displacement is σ² = d·U₁·d + d·U₂·d − 2⟨(d·u₁)(d·u₂)⟩, where U is an atom's own mean square displacement and the last term is summed over all the phonons with their phases.

### Polymorph S981

The phonons are the learned potential's, from a supercell of 252 atoms and a mesh of 8×8×6 wave vectors. Distances are those of its static structure, with no thermal expansion.

#### Near contacts

Each row is a set of contacts that symmetry makes equal, in the first shell of its two elements. Two elements are listed if their shortest distance is within 1.25 times the larger of their nearest-neighbour distances. A shell ends at the widest gap in their distances that begins within 1.35 times the shortest. σ² is in Å². The last column is the share of the two atoms' separate motion at 300 K that their moving together removes.

| Pair | Length (Å) | In the primitive cell | σ² at 20 K | σ² at 100 K | σ² at 200 K | σ² at 300 K | σ² at 450 K | σ² at 600 K | Correlation |
| --- | --- | --- | --- | --- | --- | --- | --- | --- | --- |
| Mn–Cl | 2.436 | 1 | 0.0030 | 0.0034 | 0.0046 | 0.0062 | 0.0088 | 0.0114 | 78% |
| Mn–Cl | 2.464 | 1 | 0.0035 | 0.0040 | 0.0058 | 0.0079 | 0.0114 | 0.0149 | 73% |
| Mn–Cl | 2.465 | 1 | 0.0034 | 0.0038 | 0.0053 | 0.0072 | 0.0103 | 0.0135 | 76% |
| Mn–Cl | 2.474 | 1 | 0.0037 | 0.0044 | 0.0064 | 0.0089 | 0.0128 | 0.0168 | 78% |
| Mn–Cl | 2.486 | 1 | 0.0037 | 0.0043 | 0.0062 | 0.0086 | 0.0124 | 0.0162 | 71% |
| Mn–Cl | 2.500 | 1 | 0.0039 | 0.0045 | 0.0066 | 0.0092 | 0.0133 | 0.0174 | 71% |
| Mn–Cl | 2.555 | 1 | 0.0044 | 0.0057 | 0.0089 | 0.0126 | 0.0184 | 0.0243 | 67% |
| Mn–Cl | 2.599 | 1 | 0.0046 | 0.0060 | 0.0096 | 0.0136 | 0.0199 | 0.0263 | 56% |
| Mn–Cl | 2.627 | 1 | 0.0046 | 0.0062 | 0.0099 | 0.0142 | 0.0207 | 0.0274 | 48% |
| Mn–Cl | 2.639 | 1 | 0.0048 | 0.0063 | 0.0101 | 0.0144 | 0.0211 | 0.0279 | 54% |
| Mn–Cl | 2.694 | 1 | 0.0065 | 0.0107 | 0.0189 | 0.0275 | 0.0408 | 0.0542 | 39% |
| Mn–Cl | 3.265 | 1 | 0.0079 | 0.0157 | 0.0289 | 0.0425 | 0.0633 | 0.0841 | 2% |
| Co–Cl | 2.356 | 1 | 0.0031 | 0.0034 | 0.0047 | 0.0064 | 0.0091 | 0.0118 | 80% |
| Co–Cl | 2.356 | 1 | 0.0032 | 0.0037 | 0.0052 | 0.0072 | 0.0103 | 0.0135 | 76% |
| Co–Cl | 2.450 | 1 | 0.0042 | 0.0052 | 0.0081 | 0.0114 | 0.0166 | 0.0219 | 68% |
| Co–Cl | 2.597 | 1 | 0.0071 | 0.0126 | 0.0227 | 0.0334 | 0.0495 | 0.0658 | 21% |
| Co–Cl | 2.605 | 1 | 0.0062 | 0.0098 | 0.0172 | 0.0250 | 0.0370 | 0.0491 | 34% |
| Co–Cl | 2.640 | 1 | 0.0059 | 0.0092 | 0.0160 | 0.0232 | 0.0343 | 0.0455 | 33% |
| Sr–Cl | 2.813 | 1 | 0.0031 | 0.0036 | 0.0053 | 0.0073 | 0.0105 | 0.0137 | 77% |
| Sr–Cl | 2.846 | 1 | 0.0033 | 0.0039 | 0.0057 | 0.0079 | 0.0115 | 0.0151 | 73% |
| Sr–Cl | 2.852 | 1 | 0.0033 | 0.0039 | 0.0058 | 0.0081 | 0.0117 | 0.0154 | 70% |
| Sr–Cl | 2.882 | 1 | 0.0036 | 0.0044 | 0.0067 | 0.0094 | 0.0137 | 0.0180 | 68% |
| Sr–Cl | 2.889 | 1 | 0.0035 | 0.0043 | 0.0065 | 0.0091 | 0.0132 | 0.0174 | 67% |
| Sr–Cl | 2.897 | 1 | 0.0036 | 0.0045 | 0.0069 | 0.0097 | 0.0142 | 0.0187 | 71% |
| Sr–Cl | 2.904 | 1 | 0.0037 | 0.0045 | 0.0069 | 0.0097 | 0.0141 | 0.0186 | 66% |
| Sr–Cl | 2.907 | 1 | 0.0036 | 0.0045 | 0.0070 | 0.0099 | 0.0144 | 0.0191 | 64% |
| Sr–Cl | 2.909 | 1 | 0.0036 | 0.0044 | 0.0068 | 0.0095 | 0.0138 | 0.0182 | 66% |
| Sr–Cl | 2.912 | 1 | 0.0037 | 0.0046 | 0.0071 | 0.0100 | 0.0146 | 0.0192 | 65% |
| Sr–Cl | 2.914 | 1 | 0.0037 | 0.0047 | 0.0073 | 0.0103 | 0.0151 | 0.0199 | 68% |
| Sr–Cl | 2.915 | 1 | 0.0037 | 0.0048 | 0.0076 | 0.0107 | 0.0156 | 0.0206 | 73% |
| Sr–Cl | 2.927 | 1 | 0.0038 | 0.0049 | 0.0078 | 0.0110 | 0.0161 | 0.0213 | 66% |
| Sr–Cl | 2.933 | 1 | 0.0039 | 0.0048 | 0.0076 | 0.0107 | 0.0156 | 0.0206 | 64% |
| Sr–Cl | 2.944 | 1 | 0.0039 | 0.0050 | 0.0079 | 0.0113 | 0.0165 | 0.0217 | 62% |
| Sr–Cl | 2.960 | 1 | 0.0041 | 0.0053 | 0.0085 | 0.0121 | 0.0177 | 0.0235 | 63% |
| Sr–Cl | 2.971 | 1 | 0.0043 | 0.0057 | 0.0093 | 0.0134 | 0.0196 | 0.0260 | 64% |
| Sr–Cl | 2.978 | 1 | 0.0040 | 0.0053 | 0.0084 | 0.0120 | 0.0175 | 0.0232 | 58% |
| Sr–Cl | 2.978 | 1 | 0.0040 | 0.0052 | 0.0084 | 0.0119 | 0.0174 | 0.0230 | 56% |
| Sr–Cl | 2.978 | 1 | 0.0040 | 0.0054 | 0.0088 | 0.0125 | 0.0183 | 0.0242 | 61% |
| Sr–Cl | 2.983 | 1 | 0.0042 | 0.0056 | 0.0091 | 0.0129 | 0.0190 | 0.0251 | 56% |
| Sr–Cl | 2.986 | 1 | 0.0041 | 0.0054 | 0.0087 | 0.0125 | 0.0183 | 0.0241 | 54% |
| Sr–Cl | 2.998 | 1 | 0.0047 | 0.0072 | 0.0122 | 0.0176 | 0.0260 | 0.0345 | 59% |
| Sr–Cl | 2.999 | 1 | 0.0047 | 0.0067 | 0.0112 | 0.0162 | 0.0238 | 0.0315 | 58% |
| Sr–Cl | 3.003 | 1 | 0.0042 | 0.0058 | 0.0094 | 0.0135 | 0.0198 | 0.0261 | 51% |
| Sr–Cl | 3.006 | 1 | 0.0043 | 0.0059 | 0.0098 | 0.0140 | 0.0206 | 0.0272 | 50% |
| Sr–Cl | 3.009 | 1 | 0.0043 | 0.0062 | 0.0102 | 0.0147 | 0.0216 | 0.0286 | 55% |
| Sr–Cl | 3.015 | 1 | 0.0044 | 0.0061 | 0.0101 | 0.0145 | 0.0213 | 0.0281 | 49% |
| Sr–Cl | 3.049 | 1 | 0.0045 | 0.0065 | 0.0109 | 0.0156 | 0.0230 | 0.0305 | 49% |
| Sr–Cl | 3.061 | 1 | 0.0053 | 0.0082 | 0.0142 | 0.0207 | 0.0306 | 0.0406 | 48% |
| Sr–Cl | 3.064 | 1 | 0.0050 | 0.0075 | 0.0127 | 0.0185 | 0.0273 | 0.0361 | 46% |
| Sr–Cl | 3.070 | 1 | 0.0051 | 0.0076 | 0.0131 | 0.0190 | 0.0280 | 0.0371 | 49% |
| Sr–Cl | 3.078 | 1 | 0.0054 | 0.0083 | 0.0145 | 0.0211 | 0.0312 | 0.0413 | 51% |
| Sr–Cl | 3.084 | 1 | 0.0051 | 0.0076 | 0.0129 | 0.0188 | 0.0277 | 0.0367 | 48% |
| Sr–Cl | 3.090 | 1 | 0.0055 | 0.0085 | 0.0148 | 0.0216 | 0.0319 | 0.0423 | 51% |
| Sr–Cl | 3.094 | 1 | 0.0057 | 0.0092 | 0.0161 | 0.0235 | 0.0348 | 0.0463 | 39% |
| Sr–Cl | 3.095 | 1 | 0.0055 | 0.0086 | 0.0150 | 0.0219 | 0.0324 | 0.0430 | 41% |
| Sr–Cl | 3.111 | 1 | 0.0056 | 0.0090 | 0.0157 | 0.0229 | 0.0339 | 0.0450 | 44% |
| Sr–Cl | 3.121 | 1 | 0.0057 | 0.0095 | 0.0168 | 0.0246 | 0.0364 | 0.0484 | 39% |
| Sr–Cl | 3.123 | 1 | 0.0056 | 0.0086 | 0.0151 | 0.0219 | 0.0325 | 0.0431 | 40% |
| Sr–Cl | 3.153 | 1 | 0.0059 | 0.0097 | 0.0171 | 0.0249 | 0.0370 | 0.0491 | 28% |
| Sr–Cl | 3.170 | 1 | 0.0063 | 0.0110 | 0.0198 | 0.0290 | 0.0431 | 0.0573 | 32% |
| Sr–Cl | 3.232 | 1 | 0.0060 | 0.0110 | 0.0199 | 0.0291 | 0.0433 | 0.0575 | 23% |
| Sr–Cl | 3.262 | 1 | 0.0073 | 0.0151 | 0.0280 | 0.0414 | 0.0616 | 0.0819 | 26% |
| Sr–Cl | 3.270 | 1 | 0.0074 | 0.0170 | 0.0318 | 0.0471 | 0.0702 | 0.0934 | 14% |
| Sr–Cl | 3.275 | 1 | 0.0070 | 0.0141 | 0.0260 | 0.0383 | 0.0570 | 0.0758 | 3% |
| Sr–Cl | 3.327 | 1 | 0.0080 | 0.0168 | 0.0313 | 0.0463 | 0.0690 | 0.0918 | 5% |
| Sr–Cl | 3.345 | 1 | 0.0067 | 0.0135 | 0.0249 | 0.0367 | 0.0545 | 0.0725 | 10% |
| Sr–Cl | 3.400 | 1 | 0.0073 | 0.0161 | 0.0301 | 0.0444 | 0.0662 | 0.0881 | −2% |
| Sr–Cl | 3.581 | 1 | 0.0119 | 0.0337 | 0.0652 | 0.0971 | 0.1452 | 0.1934 | −27% |
| Eu–Cl | 2.853 | 1 | 0.0031 | 0.0038 | 0.0058 | 0.0081 | 0.0118 | 0.0156 | 73% |
| Eu–Cl | 2.866 | 1 | 0.0031 | 0.0038 | 0.0057 | 0.0080 | 0.0117 | 0.0154 | 67% |
| Eu–Cl | 2.879 | 1 | 0.0032 | 0.0040 | 0.0061 | 0.0086 | 0.0126 | 0.0166 | 70% |
| Eu–Cl | 2.886 | 1 | 0.0033 | 0.0042 | 0.0065 | 0.0092 | 0.0135 | 0.0178 | 72% |
| Eu–Cl | 2.891 | 1 | 0.0032 | 0.0041 | 0.0064 | 0.0090 | 0.0132 | 0.0174 | 67% |
| Eu–Cl | 2.899 | 1 | 0.0034 | 0.0044 | 0.0070 | 0.0099 | 0.0145 | 0.0192 | 73% |
| Eu–Cl | 2.926 | 1 | 0.0034 | 0.0045 | 0.0072 | 0.0103 | 0.0151 | 0.0199 | 69% |
| Eu–Cl | 2.928 | 1 | 0.0035 | 0.0047 | 0.0075 | 0.0107 | 0.0156 | 0.0206 | 57% |
| Eu–Cl | 2.938 | 1 | 0.0034 | 0.0045 | 0.0071 | 0.0101 | 0.0148 | 0.0195 | 63% |
| Eu–Cl | 2.939 | 1 | 0.0036 | 0.0048 | 0.0078 | 0.0111 | 0.0162 | 0.0215 | 61% |
| Eu–Cl | 2.949 | 1 | 0.0039 | 0.0055 | 0.0092 | 0.0132 | 0.0194 | 0.0257 | 62% |
| Eu–Cl | 2.955 | 1 | 0.0035 | 0.0048 | 0.0078 | 0.0111 | 0.0163 | 0.0215 | 60% |
| Eu–Cl | 2.958 | 1 | 0.0038 | 0.0052 | 0.0084 | 0.0121 | 0.0177 | 0.0235 | 61% |
| Eu–Cl | 2.966 | 1 | 0.0038 | 0.0051 | 0.0084 | 0.0120 | 0.0176 | 0.0233 | 58% |
| Eu–Cl | 3.010 | 1 | 0.0042 | 0.0060 | 0.0100 | 0.0145 | 0.0213 | 0.0283 | 51% |
| Eu–Cl | 3.026 | 1 | 0.0041 | 0.0060 | 0.0102 | 0.0147 | 0.0216 | 0.0287 | 47% |
| Eu–Cl | 3.058 | 1 | 0.0043 | 0.0066 | 0.0112 | 0.0163 | 0.0240 | 0.0319 | 40% |
| Eu–Cl | 3.068 | 1 | 0.0047 | 0.0071 | 0.0122 | 0.0177 | 0.0262 | 0.0348 | 44% |
| Eu–Cl | 3.070 | 1 | 0.0043 | 0.0067 | 0.0114 | 0.0166 | 0.0245 | 0.0325 | 40% |
| Eu–Cl | 3.076 | 1 | 0.0048 | 0.0077 | 0.0135 | 0.0197 | 0.0291 | 0.0387 | 42% |
| Eu–Cl | 3.098 | 1 | 0.0048 | 0.0084 | 0.0149 | 0.0218 | 0.0324 | 0.0430 | 42% |
| Eu–Cl | 3.120 | 1 | 0.0052 | 0.0088 | 0.0156 | 0.0228 | 0.0338 | 0.0448 | 39% |
| Eu–Cl | 3.151 | 1 | 0.0051 | 0.0086 | 0.0152 | 0.0222 | 0.0330 | 0.0438 | 30% |
| Eu–Cl | 3.220 | 1 | 0.0063 | 0.0135 | 0.0251 | 0.0370 | 0.0551 | 0.0733 | 5% |

Where a shell is narrow, a measurement sees its thermal σ² and the static variance of its lengths added together. By kind, and split at any gap of over 0.2 Å, these are:

| Pair | Contacts in the primitive cell | Mean length (Å) | Static variance (Å²) | Thermal σ² at 20 K (Å²) | At 300 K | Range of lengths (Å) | Range of σ² at 300 K |
| --- | --- | --- | --- | --- | --- | --- | --- |
| Mn–Cl from 2.44 Å | 11 | 2.540 | 0.0069 | 0.0042 | 0.0118 | 2.436 to 2.694 | 0.0062 to 0.0275 |
| Mn–Cl from 3.27 Å | 1 | 3.265 | 0.0000 | 0.0079 | 0.0425 | 3.265 to 3.265 | 0.0425 to 0.0425 |
| Co–Cl | 6 | 2.501 | 0.0140 | 0.0049 | 0.0178 | 2.356 to 2.640 | 0.0064 to 0.0334 |
| Sr–Cl | 50 | 3.047 | 0.0243 | 0.0049 | 0.0201 | 2.813 to 3.581 | 0.0073 to 0.0971 |
| Eu–Cl | 24 | 2.989 | 0.0094 | 0.0040 | 0.0145 | 2.853 to 3.220 | 0.0080 to 0.0370 |

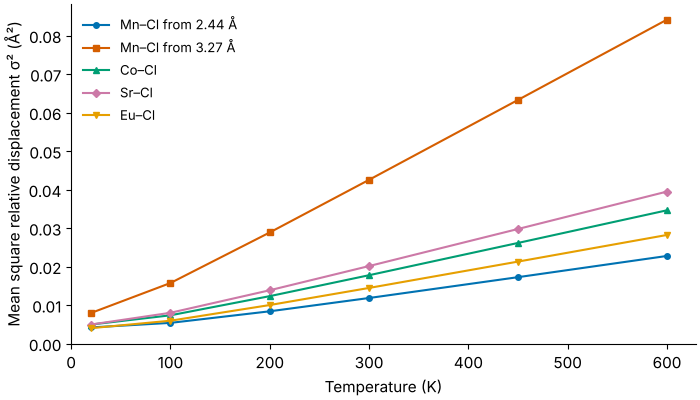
The mean σ² of each kind of near contact in S981. A stiff bond has a small value that rises slowly.

#### Pair distribution

Every pair within 13.5 Å adds a Gaussian of variance σ² at its distance. With ρᵢⱼ(r) the pairs of two elements per Å and per atom, each counted from both of its atoms, ρ the atoms per Å³ and w an element's weight, G(r) = Σ wᵢ·wⱼ·ρᵢⱼ(r)/(⟨w⟩²·r) − 4πr·ρ. Here ρ = 1/24.654. For X-rays w is taken as the atomic number, and for neutrons it is the natural element's scattering length in pymatgen's table. That length is negative for Mn, whose pairs with the other elements give negative peaks. At 300 K, in 1/Å²:

| r (Å) | X-rays | neutrons |
| --- | --- | --- |
| 1.20 | −0.61 | −0.61 |
| 1.30 | −0.66 | −0.66 |
| 1.40 | −0.71 | −0.71 |
| 1.50 | −0.76 | −0.76 |
| 1.60 | −0.82 | −0.82 |
| 1.70 | −0.87 | −0.87 |
| 1.80 | −0.92 | −0.92 |
| 1.90 | −0.97 | −0.97 |
| 2.00 | −1.02 | −1.02 |
| 2.10 | −1.07 | −1.07 |
| 2.20 | −1.08 | −1.11 |
| 2.30 | −0.91 | −1.15 |
| 2.40 | −0.60 | −1.40 |
| 2.50 | −0.57 | −1.61 |
| 2.60 | −0.79 | −1.51 |
| 2.70 | −0.57 | −1.04 |
| 2.80 | 1.00 | 0.43 |
| 2.90 | 2.83 | 2.02 |
| 3.00 | 2.63 | 1.98 |
| 3.10 | 1.32 | 1.23 |
| 3.20 | 0.43 | 1.27 |
| 3.30 | 0.11 | 2.01 |
| 3.40 | −0.04 | 2.52 |
| 3.50 | −0.26 | 2.32 |
| 3.60 | −0.55 | 1.61 |
| 3.70 | −0.81 | 0.84 |
| 3.80 | −0.94 | 0.22 |
| 3.90 | −0.99 | −0.26 |
| 4.00 | −1.00 | −0.67 |
| 4.10 | −0.90 | −0.94 |
| 4.20 | −0.58 | −1.06 |
| 4.30 | −0.11 | −1.08 |
| 4.40 | 0.34 | −1.09 |
| 4.50 | 0.72 | −1.08 |
| 4.60 | 1.08 | −1.01 |
| 4.70 | 1.38 | −0.88 |
| 4.80 | 1.37 | −0.79 |
| 4.90 | 0.93 | −0.74 |
| 5.00 | 0.33 | −0.63 |
| 5.10 | −0.09 | −0.43 |
| 5.20 | −0.19 | −0.14 |
| 5.30 | −0.06 | 0.17 |
| 5.40 | 0.13 | 0.44 |
| 5.50 | 0.16 | 0.56 |
| 5.60 | −0.01 | 0.48 |
| 5.70 | −0.25 | 0.30 |
| 5.80 | −0.44 | 0.14 |
| 5.90 | −0.47 | 0.06 |
| 6.00 | −0.32 | 0.07 |
| 6.10 | −0.09 | 0.14 |
| 6.20 | 0.03 | 0.25 |
| 6.30 | −0.01 | 0.40 |
| 6.40 | −0.10 | 0.56 |
| 6.50 | −0.20 | 0.71 |
| 6.60 | −0.27 | 0.80 |
| 6.70 | −0.30 | 0.79 |
| 6.80 | −0.25 | 0.69 |
| 6.90 | −0.17 | 0.49 |
| 7.00 | −0.11 | 0.23 |
| 7.10 | −0.05 | −0.02 |
| 7.20 | 0.07 | −0.17 |
| 7.30 | 0.21 | −0.27 |
| 7.40 | 0.23 | −0.39 |
| 7.50 | 0.09 | −0.53 |
| 7.60 | −0.21 | −0.69 |
| 7.70 | −0.63 | −0.87 |
| 7.80 | −1.03 | −1.02 |
| 7.90 | −1.29 | −1.09 |
| 8.00 | −1.34 | −1.09 |

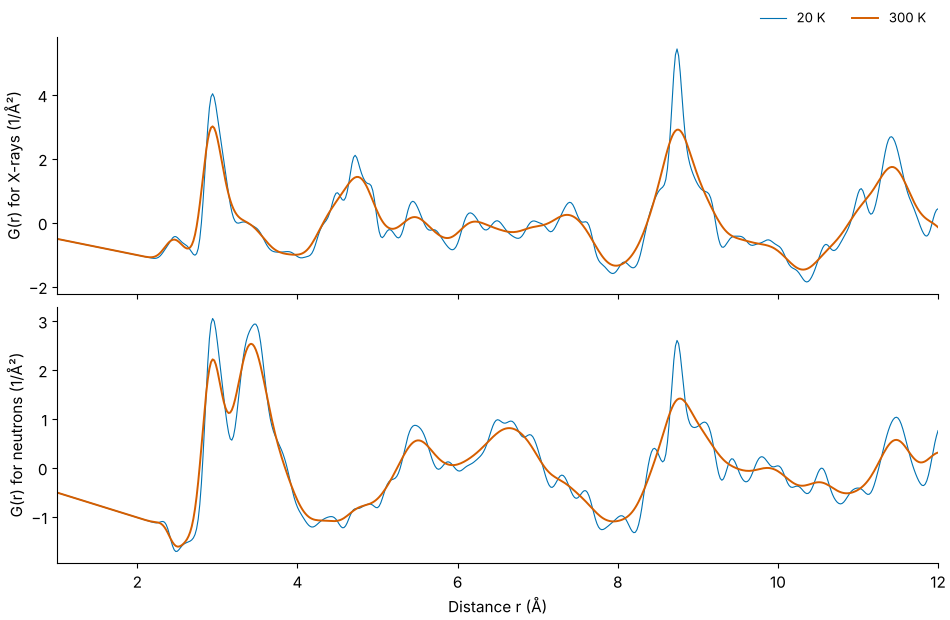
The reduced pair distribution function of S981 at 20 and 300 K, weighted for X-rays and for neutrons. The peaks' widths come from harmonic vibration alone, with no instrument's blur.

#### Kinetic energies and isotopes

An atom's kinetic energy K is half of its share of every mode's energy, and its mean force constant is its mass times its mean square angular frequency. K exceeds the classical 3kT/2 by an amount that, when hot, goes as the force constant over the mass, so among one element's sites the stiffest draws the heavy isotopes most. Modes too soft to count elsewhere are given their classical energy here. For a nominal isotope one unit heavier than the element's mean mass m, whether or not it has one, ln β = (K/kT − 3/2)/(m + 1), to first order in the mass. For the first site below at 300 K that is (41.163/25.852 − 1.5)/(35.45 + 1) = 2.53×10⁻³. Between two phases at equilibrium the difference of their 1000 ln β is the vibrational part of the fractionation, per thousand. In the heaviest elements the nucleus's size matters more.

| Element | Atoms | Nearest neighbour (Å) | K at 20 K (meV) | K at 300 K | K at 600 K | Force constant (N/m) | 1000 ln β at 300 K | At 600 K |
| --- | --- | --- | --- | --- | --- | --- | --- | --- |
| Cl | 1 | 2.464 | 15.733 | 41.163 | 78.764 | 68 | 2.53 | 0.64 |
| Cl | 1 | 2.436 | 18.705 | 42.058 | 79.223 | 94 | 3.48 | 0.88 |
| Cl | 1 | 2.474 | 13.095 | 40.499 | 78.426 | 49 | 1.83 | 0.46 |
| Cl | 1 | 2.356 | 15.902 | 41.262 | 78.816 | 71 | 2.64 | 0.67 |
| Cl | 1 | 2.886 | 15.158 | 40.921 | 78.639 | 61 | 2.27 | 0.57 |
| Cl | 1 | 2.640 | 14.645 | 40.786 | 78.571 | 57 | 2.13 | 0.54 |
| Cl | 1 | 2.599 | 15.561 | 41.023 | 78.691 | 64 | 2.38 | 0.60 |
| Cl | 1 | 2.639 | 14.889 | 40.869 | 78.613 | 60 | 2.22 | 0.56 |
| Cl | 1 | 2.450 | 14.707 | 40.841 | 78.599 | 59 | 2.19 | 0.55 |
| Cl | 1 | 2.958 | 13.130 | 40.351 | 78.349 | 45 | 1.67 | 0.42 |
| Cl | 1 | 2.983 | 14.128 | 40.605 | 78.478 | 52 | 1.94 | 0.49 |
| Cl | 1 | 2.813 | 14.503 | 40.843 | 78.601 | 59 | 2.19 | 0.55 |
| Cl | 1 | 2.866 | 16.908 | 41.416 | 78.892 | 75 | 2.80 | 0.71 |
| Cl | 1 | 2.465 | 16.110 | 41.262 | 78.814 | 71 | 2.64 | 0.67 |
| Cl | 1 | 2.899 | 14.764 | 40.818 | 78.587 | 58 | 2.16 | 0.55 |
| Cl | 1 | 2.356 | 15.246 | 41.163 | 78.766 | 68 | 2.53 | 0.64 |
| Cl | 1 | 2.879 | 16.513 | 41.305 | 78.835 | 72 | 2.68 | 0.68 |
| Cl | 1 | 2.694 | 13.613 | 40.509 | 78.429 | 49 | 1.84 | 0.46 |
| Cl | 1 | 2.853 | 17.158 | 41.456 | 78.911 | 76 | 2.84 | 0.72 |
| Cl | 1 | 2.605 | 15.263 | 40.939 | 78.648 | 62 | 2.29 | 0.58 |
| Cl | 1 | 2.500 | 15.483 | 41.027 | 78.694 | 64 | 2.39 | 0.60 |
| Cl | 1 | 2.486 | 14.238 | 40.788 | 78.573 | 57 | 2.13 | 0.54 |
| Cl | 1 | 2.627 | 14.870 | 40.860 | 78.608 | 59 | 2.21 | 0.56 |
| Cl | 1 | 2.597 | 14.217 | 40.689 | 78.521 | 54 | 2.03 | 0.51 |
| Mn | 1 | 2.436 | 13.400 | 40.732 | 78.547 | 87 | 1.35 | 0.34 |
| Mn | 1 | 2.465 | 13.983 | 40.732 | 78.545 | 86 | 1.35 | 0.34 |
| Co | 1 | 2.356 | 12.957 | 40.618 | 78.490 | 88 | 1.19 | 0.30 |
| Sr | 1 | 2.852 | 10.019 | 39.826 | 78.084 | 74 | 0.46 | 0.12 |
| Sr | 1 | 2.889 | 10.222 | 39.851 | 78.097 | 75 | 0.47 | 0.12 |
| Sr | 1 | 2.846 | 10.017 | 39.823 | 78.083 | 73 | 0.46 | 0.11 |
| Sr | 1 | 2.813 | 9.614 | 39.809 | 78.076 | 73 | 0.45 | 0.11 |
| Sr | 1 | 2.978 | 9.945 | 39.741 | 78.041 | 67 | 0.42 | 0.11 |
| Sr | 1 | 2.882 | 10.018 | 39.802 | 78.072 | 72 | 0.45 | 0.11 |
| Eu | 1 | 2.853 | 8.084 | 39.486 | 77.913 | 86 | 0.18 | 0.05 |
| Eu | 1 | 2.879 | 7.844 | 39.421 | 77.879 | 78 | 0.16 | 0.04 |
| Eu | 1 | 2.866 | 8.114 | 39.446 | 77.892 | 81 | 0.17 | 0.04 |

### Limits

As a test, six supercells were drawn from the harmonic phonons' own distribution of displacements, with zero-point motion. This is the rms force that the harmonic constants miss in them, as a share of the whole, at the first of 100, 300 and 600 K where it passes 40%. A large share need not shift an element's mean frequency much.

| T (K) | All atoms of S981 | Cl | Mn | Co | Sr | Eu |
| --- | --- | --- | --- | --- | --- | --- |
| 300 | 36% | 34% | 34% | 54% | 36% | 34% |
| 600 | 45% | 43% | 51% | 52% | 47% | 48% |

The motion is harmonic, so the peaks are symmetric. These values have no error bar of their own. For these phonons DFT's structure of S981 was relaxed afresh in the learned potential, which changed it by −0.5% in volume and up to 0.37 Å in an atom's place. The phonons are those of the result, which can differ from the search's structure too. With the force constants interpolated between the supercell's own wave vectors, S981 has imaginary modes down to 0.22i THz, which are left out of any sum that meets them. At q = (0, 0, 1/4) in the conventional cell's reciprocal axes, interpolation gives 0.22i THz, and a supercell that holds that wave vector gives 0.33 THz. So that mode is an artefact of the interpolation. The potential has no spins, so magnetic order, its heat capacity and its coupling to the lattice are left out. In S981 45% of the rms force at 600 K isn't harmonic, so its values at that temperature and above are rough. For Co in S981 54% of the rms force isn't harmonic at 300 K, so that element's motion is rough from there. No separate long-range electric term is added to the phonons, so the splitting of longitudinal from transverse optical modes is missing at Γ and rough near it. The Sr–Cl shell has no clear end, as the next distance after 3.581 Å is 3.856 Å. Neutrons are strongly absorbed by natural Eu, and that absorption is left out.

## Optical properties of Sr6Eu3Mn2CoCl24 in polymorph S981

It is one ordered structure, in space group P1.

#### Set-up

The cell has 36 atoms, and these vectors in Å, which fix the axes x, y and z and all fractional coordinates: a₁ = (8.7260, 0.0000, 0.0000); a₂ = (-0.5416, 8.7480, 0.0000); a₃ = (-2.4094, -1.8967, 11.6828). The ground state is that of r²SCAN+rVV10 in VASP, at 600 eV on a 4×4×3 mesh, with 326 valence electrons. A Hubbard U − J of 3 eV on the d shell of Mn, 3 eV on the d shell of Co and 4.1 eV on the f shell of Eu is added, as calculated in VASP for this composition (for Mn and Co chosen within the range tried to match half of HSE06's gap; for Eu chosen within the range tried to match HSE06's gap), and the structure is kept as it was relaxed, without a U and with the relaxation's own spins. That relaxation ended with no gap. The spins are in the lowest collinear order that was found for a cell of 36 atoms, with opposed sublattices.

```
       N       E                     dE             d eps       ncg     rms          rms(c)
DAV:   1     0.383152545545E+04    0.38315E+04   -0.15949E+05 36105   0.180E+03
DAV:   2     0.126541972348E+03   -0.37050E+04   -0.34101E+04 39150   0.621E+02
DAV:   3    -0.549498764434E+03   -0.67604E+03   -0.65321E+03 43620   0.271E+02
DAV:   4    -0.592496610808E+03   -0.42998E+02   -0.42298E+02 44400   0.647E+01
DAV:   5    -0.594930480907E+03   -0.24339E+01   -0.23738E+01 35460   0.168E+01
DAV:   6    -0.595539365242E+03   -0.60888E+00   -0.59741E+00 42015   0.104E+01    0.764E+01
DAV:   7    -0.504215431821E+03    0.91324E+02   -0.12407E+02 40575   0.933E+01    0.596E+01
DAV:   8    -0.502640016238E+03    0.15754E+01   -0.16428E+02 42015   0.102E+02    0.418E+01
DAV:   9    -0.504877893757E+03   -0.22379E+01   -0.81467E+00 43575   0.193E+01    0.405E+01
DAV:  10    -0.504798311892E+03    0.79582E-01   -0.16791E+00 44145   0.982E+00    0.366E+01
DAV:  11    -0.504186744244E+03    0.61157E+00   -0.13301E+00 41190   0.147E+01    0.268E+01
DAV:  12    -0.503307027925E+03    0.87972E+00   -0.29164E+00 41310   0.301E+01    0.172E+01
DAV:  13    -0.503072313349E+03    0.23471E+00   -0.29287E+00 45225   0.194E+01    0.880E+00
DAV:  14    -0.503061614957E+03    0.10698E-01   -0.85634E-01 44865   0.157E+01    0.500E+00
DAV:  15    -0.503101280559E+03   -0.39666E-01   -0.26279E-01 43650   0.329E+00    0.359E+00
DAV:  16    -0.503094334207E+03    0.69464E-02   -0.98919E-02 44535   0.450E+00    0.167E+00
DAV:  17    -0.503095508607E+03   -0.11744E-02   -0.82368E-02 45120   0.309E+00    0.885E-01
DAV:  18    -0.503100490345E+03   -0.49817E-02   -0.43361E-02 43980   0.130E+00    0.783E-01
DAV:  19    -0.503104038006E+03   -0.35477E-02   -0.19235E-02 44835   0.111E+00    0.110E+00
DAV:  20    -0.503105811022E+03   -0.17730E-02   -0.89860E-03 45015   0.599E-01    0.687E-01
DAV:  21    -0.503109387933E+03   -0.35769E-02   -0.68432E-03 43920   0.111E+00    0.595E-01
DAV:  22    -0.503110546067E+03   -0.11581E-02   -0.43942E-03 45375   0.439E-01    0.622E-01
DAV:  23    -0.503115013990E+03   -0.44679E-02   -0.52028E-03 42870   0.137E+00    0.439E-01
DAV:  24    -0.503117447858E+03   -0.24339E-02   -0.24567E-03 45795   0.698E-01    0.356E-01
DAV:  25    -0.503118684483E+03   -0.12366E-02   -0.12238E-03 43140   0.712E-01    0.287E-01
DAV:  26    -0.503122758440E+03   -0.40740E-02   -0.44759E-03 44580   0.184E+00    0.265E-01
DAV:  27    -0.503125206446E+03   -0.24480E-02   -0.29304E-03 45615   0.110E+00    0.314E-01
DAV:  28    -0.503127104090E+03   -0.18976E-02   -0.18881E-03 44370   0.106E+00    0.204E-01
DAV:  29    -0.503128942596E+03   -0.18385E-02   -0.28888E-03 44310   0.135E+00    0.209E-01
DAV:  30    -0.503129586332E+03   -0.64374E-03   -0.87546E-04 44295   0.392E-01    0.167E-01
DAV:  31    -0.503130157418E+03   -0.57109E-03   -0.57866E-04 40770   0.630E-01    0.129E-01
DAV:  32    -0.503130760193E+03   -0.60278E-03   -0.10250E-03 43755   0.762E-01    0.797E-02
DAV:  33    -0.503131005749E+03   -0.24556E-03   -0.29281E-04 39990   0.218E-01    0.652E-02
DAV:  34    -0.503131162864E+03   -0.15712E-03   -0.45079E-05 26565   0.164E-01    0.596E-02
DAV:  35    -0.503131460775E+03   -0.29791E-03   -0.23359E-04 35025   0.387E-01    0.685E-02
DAV:  36    -0.503131673635E+03   -0.21286E-03   -0.19585E-04 36015   0.333E-01    0.481E-02
DAV:  37    -0.503131911881E+03   -0.23825E-03   -0.19991E-04 32880   0.331E-01    0.450E-02
DAV:  38    -0.503132209104E+03   -0.29722E-03   -0.44399E-04 35970   0.560E-01    0.408E-02
DAV:  39    -0.503132432113E+03   -0.22301E-03   -0.32089E-04 35205   0.406E-01    0.451E-02
DAV:  40    -0.503132631346E+03   -0.19923E-03   -0.55257E-04 38400   0.621E-01    0.439E-02
DAV:  41    -0.503132746821E+03   -0.11547E-03   -0.17209E-04 30525   0.241E-01    0.236E-02
DAV:  42    -0.503132811464E+03   -0.64643E-04   -0.24987E-04 32445   0.409E-01    0.243E-02
DAV:  43    -0.503132854212E+03   -0.42748E-04   -0.11343E-04 31350   0.224E-01    0.160E-02
DAV:  44    -0.503132869058E+03   -0.14846E-04   -0.28668E-05 25305   0.143E-01    0.130E-02
DAV:  45    -0.503132875499E+03   -0.64408E-05   -0.14918E-05 18645   0.430E-02
   1 F= -.50313288E+03 E0= -.50313169E+03  d E =-.237069E-02  mag=    28.0000
```

Its density was then held while many empty bands were found on other meshes. ε₂ is the sum of the squared dipoles of all the vertical transitions at each energy, broadened by Gaussians of 0.1 eV, since tetrahedra need too much memory in so large a cell. This treats electrons and holes as independent, so it has no excitons, no local fields and no transitions that need a phonon. These are the optical run's main settings.

```
ENCUT = 600
NBANDS = 429
ISMEAR = 0
SIGMA = 0.1
ISPIN = 2
LDAU = True
LDAUL = -1 2 2 -1 3
LDAUU = 0.0 3.0 3.0 0.0 4.1
METAGGA = R2SCAN
LUSE_VDW = True
BPARAM = 11.95
CPARAM = 0.0093
ICHARG = 11
LOPTICS = True
OMEGAMAX = 120
NEDOS = 12001
CSHIFT = 1e-06
```

#### Convergence

Both meshes are moved off Γ by half a step, along each axis that has more than one point. A point that lies right on a light band's edge gives that edge too much weight. Here the edge isn't at Γ, so the mesh whose least direct gap is nearer the true one may overshoot, and the other fall short.

On the 2×2×1 mesh VASP's real part begins with the static tensor:

```
  frequency dependent      REAL DIELECTRIC FUNCTION (independent particle, no local field effects) density-density
     E(ev)        X           Y           Z
    0.000000    3.478330    3.479199    3.635710
```

On the 3×3×2 mesh VASP's real part begins with the static tensor:

```
  frequency dependent      REAL DIELECTRIC FUNCTION (independent particle, no local field effects) density-density
     E(ev)        X           Y           Z
    0.000000    3.486308    3.488343    3.601257
```

| Mesh | Distinct points | Bands | Complete to (eV) | Least direct gap (eV) | ε₁(0) along x | Along y | Along z | Mean |
| --- | --- | --- | --- | --- | --- | --- | --- | --- |
| 2×2×1 | 2 | 450 | 21.18 | 0.371 | 3.472 | 3.460 | 3.629 | 3.520 |
| 3×3×2 | 9 | 480 | 22.79 | 0.369 | 3.481 | 3.471 | 3.595 | 3.516 |

A run is complete up to its top band's lowest level, measured from the valence top. VASP rounds the number of bands up to suit its processors, so two meshes can have unlike numbers. The finer mesh is the one used from here on. As a check, the static limit was also summed directly from the dipoles at the mesh's points, as ε = 1 + (8π e²/V) Σ w r²/ΔE, where r² is the squared dipole as a mean over x, y and z, with e² = 14.400 eV Å, V = 891.80 Å³ and w each point's weight with its spins. That gives 3.516, against 3.525 from VASP. Up to 19 eV, where both runs are complete, this sum is 3.300 on the coarser mesh and 3.289 on the finer. The table shows how this sum and the oscillator strengths build up with the transitions' energy.

| Up to (eV) | ε₁(0) so far | Electrons' worth of strength |
| --- | --- | --- |
| 1 | 1.062 | 0.01 |
| 2 | 1.081 | 0.03 |
| 3 | 1.082 | 0.03 |
| 4 | 1.116 | 0.33 |
| 5 | 1.168 | 1.00 |
| 6 | 1.219 | 2.03 |
| 7 | 1.357 | 5.89 |
| 8 | 1.689 | 18.17 |
| 10 | 2.405 | 54.84 |
| 12 | 2.738 | 80.68 |
| 14 | 3.015 | 110.75 |
| 16 | 3.180 | 134.53 |
| 18 | 3.262 | 149.54 |
| 20 | 3.311 | 161.10 |
| 22 | 3.353 | 172.90 |
| 24 | 3.435 | 201.40 |
| 26 | 3.480 | 219.06 |
| 28 | 3.494 | 225.72 |
| 30 | 3.501 | 229.60 |
| all | 3.516 | 244.86 |

A complete set of bands would give about the cell's 326 electrons, so 81 are missing, all in transitions above 22.79 eV. One electron's strength at the energy ΔE adds (4π e² ħ²/mV)/ΔE² = 1.55 eV²/ΔE² to the static permittivity. So the permittivity here is too low, by at most 81 × 1.55/22.79² = 0.24, and by less as far as those transitions lie higher.

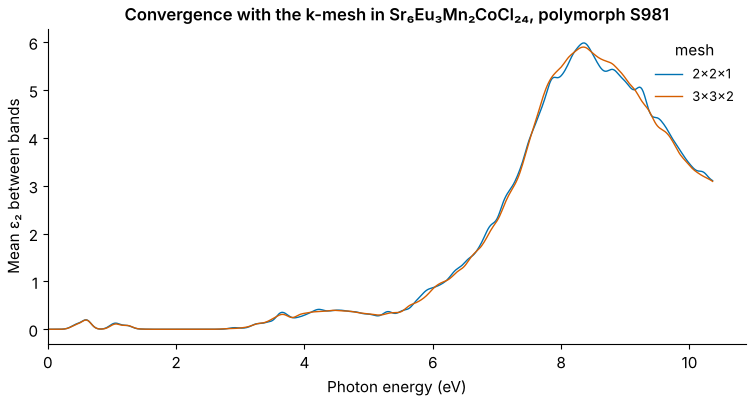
The mean ε₂ of transitions between bands on each k-mesh, as calculated, with no shift and no further smoothing.

#### The gap

The band edges were sought on the finer mesh and in a further run at the held density, at Γ and at the point of that mesh's least direct gap. These are VASP's levels in eV round the gap, where the edges and the least direct gap lie.

```
 spin component 1
 k-point     2 :       0.0000    0.0000    0.0000
  band No.  band energies     occupation
    176       4.4863      1.00000
    177       4.5236      1.00000
    178       4.8930      0.00000
    179       5.4999      0.00000
 spin component 1
 k-point     1 :       0.5000    0.1667    0.2500
  band No.  band energies     occupation
    176       4.4904      1.00000
    177       4.5213      1.00000
    178       4.8907      0.00000
    179       5.5016      0.00000
```

So r²SCAN+rVV10+U has the valence top at Γ, spin 1 and the conduction bottom at (0.5, 0.167, 0.25), spin 1, and its gap is 4.8907 − 4.5236 = 0.367 eV. The least direct gap is 0.369 eV, at (0.5, 0.167, 0.25), spin 1.

A semilocal functional tends to make gaps too narrow, so the levels were calculated again in the hybrid HSE06, with no U. A gap needs fewer k-points than a spectrum does. It was run at 500 eV on a 2×2×1 mesh, with the points of those edges added at no weight where the mesh lacks them. r²SCAN+U was run first with the same settings and no rVV10, to give the starting orbitals and a gap to compare with.

```
 spin component 1
 k-point     1 :       0.0000    0.0000    0.0000
  band No.  band energies     occupation
    176       4.5473      1.00000
    177       4.5701      1.00000
    178       4.9102      0.00000
    179       5.4890      0.00000
 k-point     2 :       0.5000    0.0000    0.0000
  band No.  band energies     occupation
    176       4.5502      1.00000
    177       4.5694      1.00000
    178       4.9086      0.00000
    179       5.4903      0.00000
 k-point     3 :       0.0000    0.5000    0.0000
  band No.  band energies     occupation
    176       4.5487      1.00000
    177       4.5639      1.00000
    178       4.9065      0.00000
    179       5.4861      0.00000
 k-point     4 :       0.5000    0.5000    0.0000
  band No.  band energies     occupation
    176       4.5503      1.00000
    177       4.5633      1.00000
    178       4.9065      0.00000
    179       5.4788      0.00000
 k-point     5 :       0.1667    0.1667    0.2500
  band No.  band energies     occupation
    176       4.5489      1.00000
    177       4.5683      1.00000
    178       4.9096      0.00000
    179       5.4908      0.00000
 k-point     6 :       0.5000    0.1667    0.2500
  band No.  band energies     occupation
    176       4.5506      1.00000
    177       4.5678      1.00000
    178       4.9085      0.00000
    179       5.4899      0.00000
 spin component 2
 k-point     1 :       0.0000    0.0000    0.0000
  band No.  band energies     occupation
    148       1.5973      1.00000
    149       1.7541      1.00000
    150       6.9252      0.00000
    151       7.2086      0.00000
 k-point     2 :       0.5000    0.0000    0.0000
  band No.  band energies     occupation
    148       1.5629      1.00000
    149       1.7559      1.00000
    150       7.0698      0.00000
    151       7.2664      0.00000
 k-point     3 :       0.0000    0.5000    0.0000
  band No.  band energies     occupation
    148       1.5287      1.00000
    149       1.7560      1.00000
    150       7.1443      0.00000
    151       7.2533      0.00000
 k-point     4 :       0.5000    0.5000    0.0000
  band No.  band energies     occupation
    148       1.5700      1.00000
    149       1.7544      1.00000
    150       7.1710      0.00000
    151       7.2885      0.00000
 k-point     5 :       0.1667    0.1667    0.2500
  band No.  band energies     occupation
    148       1.5797      1.00000
    149       1.6694      1.00000
    150       7.0681      0.00000
    151       7.2590      0.00000
 k-point     6 :       0.5000    0.1667    0.2500
  band No.  band energies     occupation
    148       1.5711      1.00000
    149       1.6742      1.00000
    150       7.1010      0.00000
    151       7.2741      0.00000
```

Its gap is 4.9065 − 4.5701 = 0.336 eV, and its least direct gap among these few points 0.339 eV. The hybrid then took these settings and cycles.

```
ENCUT = 500
NBANDS = 184
ISPIN = 2
GGA = PE
LHFCALC = True
HFSCREEN = 0.20787
PRECFOCK = Fast
```

```
       N       E                     dE             d eps       ncg     rms          rms(c)
DAV:   1    -0.289784658164E+03   -0.28978E+03   -0.57150E+00  6576   0.174E+01    0.972E+00
DAV:   2    -0.289851849335E+03   -0.67191E-01   -0.63237E-01  8688   0.624E+00    0.973E+00
DAV:   3    -0.289858434767E+03   -0.65854E-02   -0.90338E-02  8568   0.301E+00    0.857E+00
DAV:   4    -0.289858968533E+03   -0.53377E-03   -0.17968E-02  5840   0.117E+00    0.695E+00
DAV:   5    -0.289858844342E+03    0.12419E-03   -0.86978E-03  4296   0.730E-01    0.529E+00
DAV:   6    -0.289859050579E+03   -0.20624E-03   -0.81345E-03  4832   0.571E-01    0.420E+00
DAV:   7    -0.289859304005E+03   -0.25343E-03   -0.48837E-03  3688   0.488E-01    0.325E+00
DAV:   8    -0.289859470983E+03   -0.16698E-03   -0.30562E-03  3448   0.440E-01
   1 F= -.28985947E+03 E0= -.28985947E+03  d E =-.177871E-38  mag=    28.0000
```

These are its levels at every point that was run.

```
 spin component 1
 k-point     1 :       0.0000    0.0000    0.0000
  band No.  band energies     occupation
    176       4.2458      1.00000
    177       4.2712      1.00000
    178       5.0792      0.00000
    179       5.6250      0.00000
 k-point     2 :       0.5000    0.0000    0.0000
  band No.  band energies     occupation
    176       4.2487      1.00000
    177       4.2704      1.00000
    178       5.0773      0.00000
    179       5.6253      0.00000
 k-point     3 :       0.0000    0.5000    0.0000
  band No.  band energies     occupation
    176       4.2475      1.00000
    177       4.2639      1.00000
    178       5.0752      0.00000
    179       5.6230      0.00000
 k-point     4 :       0.5000    0.5000    0.0000
  band No.  band energies     occupation
    176       4.2487      1.00000
    177       4.2630      1.00000
    178       5.0752      0.00000
    179       5.6165      0.00000
 k-point     5 :       0.1667    0.1667    0.2500
  band No.  band energies     occupation
    176       4.2476      1.00000
    177       4.2692      1.00000
    178       5.0783      0.00000
    179       5.6279      0.00000
 k-point     6 :       0.5000    0.1667    0.2500
  band No.  band energies     occupation
    176       4.2492      1.00000
    177       4.2685      1.00000
    178       5.0772      0.00000
    179       5.6265      0.00000
 spin component 2
 k-point     1 :       0.0000    0.0000    0.0000
  band No.  band energies     occupation
    148       1.0268      1.00000
    149       1.1745      1.00000
    150       7.0123      0.00000
    151       7.1053      0.00000
 k-point     2 :       0.5000    0.0000    0.0000
  band No.  band energies     occupation
    148       0.9901      1.00000
    149       1.1751      1.00000
    150       7.0758      0.00000
    151       7.1508      0.00000
 k-point     3 :       0.0000    0.5000    0.0000
  band No.  band energies     occupation
    148       0.9555      1.00000
    149       1.1752      1.00000
    150       7.1236      0.00000
    151       7.1512      0.00000
 k-point     4 :       0.5000    0.5000    0.0000
  band No.  band energies     occupation
    148       0.9928      1.00000
    149       1.1726      1.00000
    150       7.1537      0.00000
    151       7.1609      0.00000
 k-point     5 :       0.1667    0.1667    0.2500
  band No.  band energies     occupation
    148       1.0078      1.00000
    149       1.0881      1.00000
    150       7.0987      0.00000
    151       7.1448      0.00000
 k-point     6 :       0.5000    0.1667    0.2500
  band No.  band energies     occupation
    148       0.9977      1.00000
    149       1.0922      1.00000
    150       7.1014      0.00000
    151       7.1537      0.00000
```

The valence top lies at Γ in spin 1 and the conduction bottom at (0, 0.5, 0) in spin 1, so the gap is 5.0752 − 4.2712 = 0.804 eV. Among these points the least direct gap is 0.807 eV, at (0.5, 0, 0). At the same settings the hybrid thus changes the gap by +0.468 eV. Those settings, with no rVV10, a lower cutoff and fewer points, take the gap from r²SCAN+rVV10+U's 0.367 to 0.336 eV, which no error bar here covers. Against the gap of the spectrum's own bands, HSE06's lies 0.8040 − 0.3671 = 0.4369 eV higher. Moving all their empty levels up by that puts their least direct gap at 0.369 + 0.437 = 0.81 eV.

HSE06's gap in this composition was used in choosing U, so the two gaps aren't independent.

These are the gaps within each spin, from the levels of those two runs.

| Spin | r²SCAN+U (eV) | HSE06 (eV) | Change |
| --- | --- | --- | --- |
| 1 | 0.336 | 0.804 | +0.468 |
| 2 | 5.169 | 5.837 | +0.668 |

So one shift doesn't suit every transition. The table of error bars also has the values with all of them moved by 0.668 eV, which shows what that could do to the permittivity and index, and doesn't apply to the edge.

For an error bar both were run again on a 1×1×1 mesh. First r²SCAN+U, then HSE06:

```
 spin component 1
 k-point     1 :       0.0000    0.0000    0.0000
  band No.  band energies     occupation
    176       4.5374      1.00000
    177       4.5578      1.00000
    178       4.9168      0.00000
    179       5.4942      0.00000
 spin component 1
 k-point     3 :       0.5000    0.1667    0.2500
  band No.  band energies     occupation
    176       4.5414      1.00000
    177       4.5560      1.00000
    178       4.9151      0.00000
    179       5.4950      0.00000
```

```
 spin component 1
 k-point     3 :       0.5000    0.1667    0.2500
  band No.  band energies     occupation
    176       4.2525      1.00000
    177       4.2672      1.00000
    178       5.0795      0.00000
    179       5.6302      0.00000
```

Here the gaps are 4.9151 − 4.5578 = 0.357 eV and 5.0795 − 4.2672 = 0.812 eV, so the hybrid's change is +0.455 eV. HSE06's gaps on the two meshes differ by |0.8040 − 0.8123| = 0.0083 eV.

r²SCAN+U was also run with spinors and spin–orbit coupling, self-consistently on a 2×2×1 mesh with the points of those edges added, and with the spins along z. These are the edges without the coupling, and then with it, where each level holds one electron.

```
 spin component 1
 k-point     1 :       0.0000    0.0000    0.0000
  band No.  band energies     occupation
    176       4.5426      1.00000
    177       4.5641      1.00000
    178       4.9059      0.00000
    179       5.4833      0.00000
 spin component 1
 k-point     2 :       0.5000    0.0000    0.0000
  band No.  band energies     occupation
    176       4.5454      1.00000
    177       4.5633      1.00000
    178       4.9022      0.00000
    179       5.4846      0.00000
```

```
 k-point     1 :       0.0000    0.0000    0.0000
  band No.  band energies     occupation
    323       4.6633      1.00000
    324       4.6787      1.00000
    325       4.7822      0.99768
    326       4.7926      0.99044
    327       4.8944      0.00695
    328       5.4707      0.00000
    329       5.6180      0.00000
    330       6.8460      0.00000
 k-point     3 :       0.0000    0.5000    0.0000
  band No.  band energies     occupation
    323       4.6642      1.00000
    324       4.6778      1.00000
    325       4.7837      0.99711
    326       4.7901      0.99308
    327       4.8895      0.01303
    328       5.4696      0.00000
    329       5.6212      0.00000
    330       7.2433      0.00000
```

The gap goes from 4.9022 − 4.5641 = 0.338 eV to 4.8895 − 4.7926 = 0.097 eV, a change of -0.241 eV. Added to HSE06's gap, that gives 0.56 eV. The spectrum below leaves the coupling out.

#### Which transitions are allowed

A transition's oscillator strength along an axis is f = ΔE |r|² / (ħ²/2m), with r the dipole between its two states, read from VASP's file WAVEDER. It is added up over degenerate levels, for one spin. ħ²/2m is 3.810 eV Å². Here and below, physical constants are CODATA's. V1 is the highest filled band and C1 the lowest empty one. Here a transition counts as allowed if f reaches 0.05 along some axis, as forbidden if it stays under 0.001, and as weak in between. These are the lowest at the points of the further run, among those from at most the 11 highest filled bands to at most the 7 lowest empty ones, with r²SCAN+rVV10+U's own energies.

At (0.5, 0.167, 0.25):

| ΔE (eV) | Spin | From | To | r² along x, y, z (Å²) | f along x | f along y | f along z | Kind |
| --- | --- | --- | --- | --- | --- | --- | --- | --- |
| 0.369 | 1 | V1 (Eu f 99%) | C1 (Co d 95%) | 0.0013, 0.0032, 0.0110 | 0.0001 | 0.0003 | 0.0011 | weak |
| 0.400 | 1 | V2 (Eu f 99%) | C1 (Co d 95%) | 0.0004, 0.0006, 0.0023 | 0.0000 | 0.0001 | 0.0003 | forbidden |
| 0.410 | 1 | V3 (Eu f 99%) | C1 (Co d 95%) | 0.0004, 0.0018, 0.0045 | 0.0001 | 0.0002 | 0.0005 | forbidden |
| 0.424 | 1 | V4 (Eu f 99%) | C1 (Co d 95%) | 0.0004, 0.0009, 0.0041 | 0.0000 | 0.0001 | 0.0005 | forbidden |
| 0.429 | 1 | V5 (Eu f 100%) | C1 (Co d 95%) | 0.0004, 0.0000, 0.0000 | 0.0000 | 0.0000 | 0.0000 | forbidden |
| 0.433 | 1 | V6 (Eu f 99%) | C1 (Co d 95%) | 0.0002, 0.0008, 0.0032 | 0.0000 | 0.0001 | 0.0004 | forbidden |
| 0.443 | 1 | V7 (Eu f 100%) | C1 (Co d 95%) | 0.0006, 0.0001, 0.0002 | 0.0001 | 0.0000 | 0.0000 | forbidden |
| 0.448 | 1 | V8 (Eu f 99%) | C1 (Co d 95%) | 0.0007, 0.0004, 0.0011 | 0.0001 | 0.0001 | 0.0001 | forbidden |
| 0.454 | 1 | V9+10 (Eu f 100%) | C1 (Co d 95%) | 0.0038, 0.0008, 0.0092 | 0.0004 | 0.0001 | 0.0011 | weak |
| 0.467 | 1 | V11 (Eu f 100%) | C1 (Co d 95%) | 0.0020, 0.0001, 0.0118 | 0.0003 | 0.0000 | 0.0014 | weak |
| 0.980 | 1 | V1 (Eu f 99%) | C2 (Co d 90%) | 0.0007, 0.0016, 0.0121 | 0.0002 | 0.0004 | 0.0031 | weak |
| 1.011 | 1 | V2 (Eu f 99%) | C2 (Co d 90%) | 0.0023, 0.0009, 0.0099 | 0.0006 | 0.0002 | 0.0026 | weak |

At Γ:

| ΔE (eV) | Spin | From | To | r² along x, y, z (Å²) | f along x | f along y | f along z | Kind |
| --- | --- | --- | --- | --- | --- | --- | --- | --- |
| 0.369 | 1 | V1 (Eu f 99%) | C1 (Co d 95%) | 0.0001, 0.0032, 0.0212 | 0.0000 | 0.0003 | 0.0021 | weak |
| 0.407 | 1 | V2 (Eu f 99%) | C1 (Co d 95%) | 0.0001, 0.0027, 0.0007 | 0.0000 | 0.0003 | 0.0001 | forbidden |
| 0.414 | 1 | V3 (Eu f 99%) | C1 (Co d 95%) | 0.0004, 0.0002, 0.0031 | 0.0000 | 0.0000 | 0.0003 | forbidden |
| 0.423 | 1 | V4 (Eu f 99%) | C1 (Co d 95%) | 0.0007, 0.0008, 0.0000 | 0.0001 | 0.0001 | 0.0000 | forbidden |
| 0.433 | 1 | V5+6 (Eu f 99%) | C1 (Co d 95%) | 0.0021, 0.0001, 0.0050 | 0.0002 | 0.0000 | 0.0006 | forbidden |
| 0.444 | 1 | V7 (Eu f 100%) | C1 (Co d 95%) | 0.0000, 0.0002, 0.0001 | 0.0000 | 0.0000 | 0.0000 | forbidden |
| 0.455 | 1 | V8+9+10 (Eu f 100%) | C1 (Co d 95%) | 0.0016, 0.0001, 0.0119 | 0.0002 | 0.0000 | 0.0014 | weak |
| 0.471 | 1 | V11 (Eu f 99%) | C1 (Co d 95%) | 0.0034, 0.0010, 0.0197 | 0.0004 | 0.0001 | 0.0024 | weak |
| 0.976 | 1 | V1 (Eu f 99%) | C2 (Co d 90%) | 0.0008, 0.0003, 0.0061 | 0.0002 | 0.0001 | 0.0016 | weak |
| 1.014 | 1 | V2 (Eu f 99%) | C2 (Co d 90%) | 0.0005, 0.0017, 0.0204 | 0.0001 | 0.0005 | 0.0054 | weak |
| 1.021 | 1 | V3 (Eu f 99%) | C2 (Co d 90%) | 0.0011, 0.0000, 0.0044 | 0.0003 | 0.0000 | 0.0012 | weak |
| 1.030 | 1 | V4 (Eu f 99%) | C2 (Co d 90%) | 0.0006, 0.0000, 0.0001 | 0.0001 | 0.0000 | 0.0000 | forbidden |

The lowest transition, at (0.5, 0.167, 0.25), goes from Eu f 99% to Co d 95%. It is weak, with f = 0.001 along z. None of the transitions listed is allowed.

#### The spectrum

These are rows of VASP's imaginary part, every 0.1 eV and then every 0.5, on the 3×3×2 mesh, from just under the gap, before any shift.

```
  frequency dependent IMAGINARY DIELECTRIC FUNCTION (independent particle, no local field effects) density-density
     E(ev)      X         Y         Z
    0.100000    0.003097    0.012595    0.002168
    0.200000    0.001094    0.003875    0.002748
    0.300000    0.005296    0.010994    0.036356
    0.400000    0.033166    0.028327    0.169262
    0.500000    0.106362    0.026463    0.294310
    0.600000    0.191839    0.033277    0.352064
    0.700000    0.071228    0.014962    0.124604
    0.800000    0.004887    0.001653    0.010465
    0.900000    0.006465    0.004666    0.044488
    1.000000    0.035213    0.017796    0.205720
    1.100000    0.043539    0.018593    0.244184
    1.200000    0.038475    0.017474    0.183914
    1.300000    0.032402    0.012269    0.132207
    1.400000    0.008581    0.002905    0.026319
    1.500000    0.002474    0.000868    0.004312
    1.600000    0.000287    0.000107    0.000511
    1.700000    0.000006    0.000002    0.000011
    1.800000    0.000000    0.000000    0.000000
    1.900000    0.000000    0.000000    0.000000
    2.000000    0.000000    0.000000    0.000000
    2.100000    0.000000    0.000001    0.000000
    2.200000    0.000003    0.000020    0.000003
    2.300000    0.000013    0.000108    0.000015
    2.400000    0.000016    0.000143    0.000022
    2.500000    0.000040    0.000267    0.000078
    2.600000    0.000638    0.001266    0.001309
    2.700000    0.005196    0.006338    0.008293
    2.800000    0.011354    0.013294    0.014726
    2.900000    0.013362    0.021116    0.015958
    3.000000    0.020284    0.037377    0.024516
    3.100000    0.036823    0.067808    0.035069
    3.200000    0.075599    0.131669    0.059257
    3.300000    0.106175    0.169105    0.097751
    3.400000    0.138189    0.163208    0.149957
    3.500000    0.214446    0.213161    0.224368
    3.600000    0.280717    0.288271    0.305558
    3.700000    0.286158    0.317091    0.295356
    3.800000    0.227734    0.282966    0.232953
    3.900000    0.261752    0.328137    0.281918
    4.000000    0.301411    0.353621    0.340826
    4.100000    0.332577    0.367052    0.365354
    4.200000    0.346910    0.375520    0.387835
    4.300000    0.358811    0.370184    0.394758
    4.400000    0.382952    0.387410    0.400530
    4.500000    0.389118    0.387223    0.403158
    4.600000    0.400853    0.373340    0.371687
    4.700000    0.399032    0.367366    0.368060
    4.800000    0.357209    0.342738    0.364253
    4.900000    0.331273    0.334050    0.344220
    5.000000    0.325190    0.334429    0.304133
    5.100000    0.310335    0.309535    0.291141
    5.200000    0.300868    0.294963    0.304657
    5.300000    0.331700    0.319037    0.347280
    5.400000    0.358146    0.337317    0.346404
    5.500000    0.360969    0.379186    0.357682
    5.600000    0.437308    0.498683    0.446345
    5.700000    0.515258    0.532567    0.538477
    5.800000    0.559408    0.598313    0.643581
    5.900000    0.652743    0.707404    0.755713
    6.000000    0.818589    0.872744    0.831244
    6.100000    0.873509    1.036612    0.935740
    6.200000    0.923464    1.122907    0.982818
    6.300000    1.084634    1.192015    1.038892
    6.400000    1.237634    1.269429    1.162039
    6.500000    1.312181    1.360687    1.304631
    6.600000    1.508450    1.468190    1.569136
    6.700000    1.681573    1.522197    1.751432
    6.800000    1.848584    1.711998    1.909689
    6.900000    2.086270    2.009871    2.082727
    7.000000    2.310511    2.278575    2.226337
    7.100000    2.656688    2.540091    2.445964
    7.200000    3.015487    2.837866    2.670350
    7.300000    3.191511    3.080604    2.992422
    7.400000    3.448810    3.536711    3.381930
    7.500000    3.861755    4.109396    3.803072
    7.600000    4.216242    4.582943    4.229339
    7.700000    4.555812    5.003756    4.780997
    7.800000    4.967741    5.351480    5.113892
    7.900000    5.273488    5.476000    5.320219
    8.000000    5.277115    5.570698    5.592075
    8.100000    5.395250    5.718669    5.852351
    8.200000    5.492244    5.890733    5.951460
    8.300000    5.616146    6.042802    5.978417
    8.400000    5.690374    6.003708    5.955560
    8.500000    5.639145    5.827824    5.836499
    8.600000    5.574546    5.789048    5.645743
    8.700000    5.616700    5.666839    5.523425
    8.800000    5.638169    5.590712    5.418377
    8.900000    5.602261    5.383961    5.253994
    9.000000    5.414896    5.173027    5.162300
    9.100000    5.096690    5.064565    5.068448
    9.200000    4.911315    4.870470    4.926003
    9.300000    4.747128    4.603184    4.736979
    9.400000    4.553533    4.461442    4.448790
    9.500000    4.352390    4.213484    4.184307
    9.600000    4.256446    4.047078    4.136147
    9.700000    4.035697    3.922723    4.067994
    9.800000    3.767902    3.787074    3.781532
    9.900000    3.528484    3.619747    3.572401
   10.000000    3.417892    3.405570    3.458815
   10.100000    3.278262    3.309229    3.319812
   10.200000    3.255348    3.206750    3.176486
   10.300000    3.227436    3.113558    3.075870
   10.500000    2.909435    3.007238    2.845602
   11.000000    2.742089    2.753174    2.607680
   11.500000    2.745752    2.730515    2.642712
   12.000000    2.869529    2.889026    2.854978
   12.500000    3.102677    3.012261    3.031072
   13.000000    2.939826    2.973792    2.940330
   13.500000    2.607477    2.638104    2.657798
   14.000000    2.403586    2.399707    2.401567
   14.500000    2.149976    2.199341    2.279883
   15.000000    1.951023    1.926621    1.917299
   15.500000    1.666089    1.643726    1.727438
   16.000000    1.376289    1.407991    1.431556
   16.500000    1.206220    1.187665    1.238072
   17.000000    1.035758    1.026081    1.059163
   17.500000    0.966979    0.908728    0.936403
   18.000000    0.885007    0.829628    0.888075
   18.500000    0.789077    0.778038    0.824086
   19.000000    0.729938    0.724159    0.740733
   19.500000    0.685194    0.706815    0.651298
   20.000000    0.665246    0.636672    0.641558
   20.500000    0.625841    0.637024    0.622928
   21.000000    0.643702    0.655617    0.631590
   21.500000    0.734696    0.683113    0.704391
   22.000000    0.857617    0.791245    0.912488
   22.500000    1.179218    1.207056    1.353451
```

Every transition under 30 eV was moved up by the 0.437 eV that brings the gap to HSE06's, with its dipole kept, and ε₁ was found again. That takes the mean static permittivity from 3.52 to 3.38, with principal values from 3.31 to 3.45.

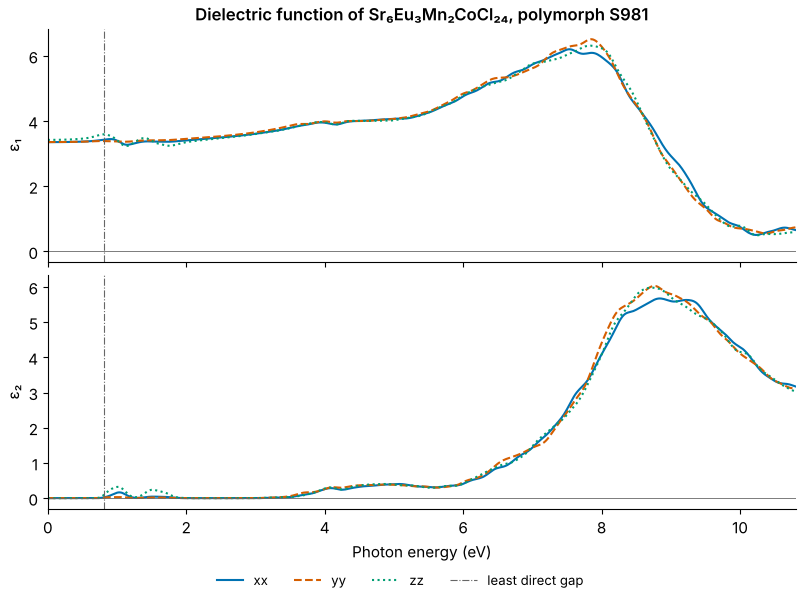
The real (top) and imaginary (bottom) diagonal parts of the dielectric tensor from independent transitions in r²SCAN+rVV10+U, moved up by 0.44 eV to HSE06's gap, smoothed by 0.05 eV.

The table gives the tensor that results, in the axes above, each value as a mean over 0.02 eV. The complex index is n + ik = √ε, the absorption coefficient is α = 4πk/λ, and the reflectance face on is |(√ε − 1)/(√ε + 1)|². In the table n, k and α are those of the mean of the tensor's diagonal, and R is the mean over its three principal polarisations.

| Energy (eV) | ε₁ xx | ε₁ yy | ε₁ zz | ε₁ xy | ε₁ xz | ε₁ yz | ε₂ xx | ε₂ yy | ε₂ zz | ε₂ xy | ε₂ xz | ε₂ yz | n | k | α (1/µm) | R (%) |
| --- | --- | --- | --- | --- | --- | --- | --- | --- | --- | --- | --- | --- | --- | --- | --- | --- |
| 0.0 | 3.35 | 3.36 | 3.42 | -0.03 | 0.05 | 0.01 | 0.00 | 0.00 | 0.00 | 0.00 | 0.00 | 0.00 | 1.838 | 0.000 | 0.00 | 8.7 |
| 0.1 | 3.35 | 3.36 | 3.42 | -0.03 | 0.05 | 0.01 | 0.00 | 0.00 | 0.00 | 0.00 | 0.00 | 0.00 | 1.838 | 0.000 | 0.00 | 8.7 |
| 0.2 | 3.36 | 3.36 | 3.43 | -0.03 | 0.05 | 0.01 | 0.00 | 0.00 | 0.00 | 0.00 | 0.00 | 0.00 | 1.838 | 0.000 | 0.00 | 8.7 |
| 0.3 | 3.36 | 3.36 | 3.43 | -0.03 | 0.05 | 0.01 | 0.00 | 0.00 | 0.00 | 0.00 | 0.00 | 0.00 | 1.840 | 0.000 | 0.00 | 8.7 |
| 0.4 | 3.36 | 3.36 | 3.44 | -0.03 | 0.05 | 0.01 | 0.00 | 0.00 | 0.00 | 0.00 | 0.00 | 0.00 | 1.841 | 0.000 | 0.00 | 8.8 |
| 0.5 | 3.37 | 3.37 | 3.46 | -0.03 | 0.05 | 0.01 | 0.00 | 0.00 | 0.00 | 0.00 | 0.00 | 0.00 | 1.844 | 0.000 | 0.00 | 8.8 |
| 0.6 | 3.38 | 3.37 | 3.49 | -0.03 | 0.06 | 0.01 | 0.00 | 0.00 | 0.00 | 0.00 | 0.00 | 0.00 | 1.847 | 0.000 | 0.00 | 8.9 |
| 0.7 | 3.40 | 3.39 | 3.54 | -0.04 | 0.06 | 0.00 | 0.00 | 0.00 | 0.00 | 0.00 | 0.00 | 0.00 | 1.855 | 0.000 | 0.00 | 9.0 |
| 0.8 | 3.43 | 3.39 | 3.61 | -0.05 | 0.06 | 0.00 | 0.00 | 0.00 | 0.00 | 0.00 | 0.00 | 0.00 | 1.864 | 0.000 | 0.00 | 9.1 |
| 0.9 | 3.45 | 3.38 | 3.56 | -0.06 | 0.15 | -0.01 | 0.07 | 0.03 | 0.25 | -0.02 | -0.02 | -0.01 | 1.861 | 0.030 | 0.28 | 9.1 |
| 1.0 | 3.42 | 3.38 | 3.43 | -0.05 | 0.16 | -0.01 | 0.17 | 0.03 | 0.34 | -0.06 | 0.18 | -0.07 | 1.847 | 0.049 | 0.50 | 8.9 |
| 1.1 | 3.26 | 3.36 | 3.21 | 0.02 | -0.08 | 0.07 | 0.14 | 0.03 | 0.24 | -0.05 | 0.17 | -0.07 | 1.811 | 0.037 | 0.41 | 8.4 |
| 1.2 | 3.29 | 3.37 | 3.27 | 0.01 | -0.08 | 0.08 | 0.02 | 0.00 | 0.03 | -0.01 | 0.02 | -0.01 | 1.820 | 0.005 | 0.06 | 8.4 |
| 1.3 | 3.34 | 3.39 | 3.42 | -0.01 | -0.05 | 0.07 | 0.00 | 0.00 | 0.02 | 0.00 | 0.00 | 0.00 | 1.840 | 0.002 | 0.03 | 8.7 |
| 1.4 | 3.38 | 3.41 | 3.51 | -0.02 | -0.05 | 0.07 | 0.02 | 0.01 | 0.14 | -0.01 | -0.04 | 0.03 | 1.853 | 0.015 | 0.22 | 8.9 |
| 1.5 | 3.37 | 3.41 | 3.39 | -0.01 | 0.00 | 0.04 | 0.05 | 0.02 | 0.26 | -0.02 | -0.08 | 0.05 | 1.842 | 0.030 | 0.46 | 8.8 |
| 1.6 | 3.37 | 3.41 | 3.30 | -0.01 | 0.05 | 0.01 | 0.04 | 0.02 | 0.20 | -0.01 | -0.06 | 0.04 | 1.833 | 0.023 | 0.37 | 8.7 |
| 1.7 | 3.37 | 3.41 | 3.25 | 0.00 | 0.07 | 0.00 | 0.04 | 0.02 | 0.17 | -0.01 | -0.04 | 0.03 | 1.829 | 0.020 | 0.35 | 8.6 |
| 1.8 | 3.37 | 3.42 | 3.24 | 0.00 | 0.07 | 0.00 | 0.01 | 0.01 | 0.05 | 0.00 | -0.01 | 0.01 | 1.828 | 0.007 | 0.12 | 8.6 |
| 1.9 | 3.39 | 3.44 | 3.31 | -0.01 | 0.05 | 0.01 | 0.00 | 0.00 | 0.01 | 0.00 | 0.00 | 0.00 | 1.838 | 0.001 | 0.02 | 8.7 |
| 2.0 | 3.41 | 3.45 | 3.35 | -0.01 | 0.05 | 0.01 | 0.00 | 0.00 | 0.00 | 0.00 | 0.00 | 0.00 | 1.845 | 0.000 | 0.00 | 8.8 |
| 2.1 | 3.43 | 3.47 | 3.38 | -0.01 | 0.05 | 0.02 | 0.00 | 0.00 | 0.00 | 0.00 | 0.00 | 0.00 | 1.851 | 0.000 | 0.00 | 8.9 |
| 2.2 | 3.44 | 3.48 | 3.41 | -0.01 | 0.05 | 0.02 | 0.00 | 0.00 | 0.00 | 0.00 | 0.00 | 0.00 | 1.856 | 0.000 | 0.00 | 9.0 |
| 2.3 | 3.46 | 3.50 | 3.43 | -0.01 | 0.05 | 0.02 | 0.00 | 0.00 | 0.00 | 0.00 | 0.00 | 0.00 | 1.861 | 0.000 | 0.00 | 9.1 |
| 2.4 | 3.48 | 3.52 | 3.45 | -0.01 | 0.05 | 0.02 | 0.00 | 0.00 | 0.00 | 0.00 | 0.00 | 0.00 | 1.866 | 0.000 | 0.00 | 9.1 |
| 2.5 | 3.50 | 3.54 | 3.48 | -0.01 | 0.05 | 0.02 | 0.00 | 0.00 | 0.00 | 0.00 | 0.00 | 0.00 | 1.872 | 0.000 | 0.00 | 9.2 |
| 2.6 | 3.52 | 3.55 | 3.50 | -0.01 | 0.05 | 0.02 | 0.00 | 0.00 | 0.00 | 0.00 | 0.00 | 0.00 | 1.877 | 0.000 | 0.00 | 9.3 |
| 2.7 | 3.54 | 3.58 | 3.52 | -0.01 | 0.05 | 0.02 | 0.00 | 0.00 | 0.00 | 0.00 | 0.00 | 0.00 | 1.883 | 0.000 | 0.00 | 9.4 |
| 2.8 | 3.56 | 3.60 | 3.55 | -0.01 | 0.05 | 0.02 | 0.00 | 0.00 | 0.00 | 0.00 | 0.00 | 0.00 | 1.889 | 0.000 | 0.00 | 9.5 |
| 2.9 | 3.58 | 3.62 | 3.57 | -0.01 | 0.05 | 0.02 | 0.00 | 0.00 | 0.00 | 0.00 | 0.00 | 0.00 | 1.896 | 0.000 | 0.00 | 9.6 |
| 3.0 | 3.61 | 3.65 | 3.60 | -0.01 | 0.05 | 0.02 | 0.00 | 0.00 | 0.00 | 0.00 | 0.00 | 0.00 | 1.903 | 0.000 | 0.00 | 9.7 |
| 3.1 | 3.64 | 3.69 | 3.64 | -0.01 | 0.05 | 0.02 | 0.00 | 0.00 | 0.00 | 0.00 | 0.00 | 0.00 | 1.912 | 0.001 | 0.03 | 9.8 |
| 3.2 | 3.67 | 3.72 | 3.67 | -0.01 | 0.05 | 0.02 | 0.01 | 0.01 | 0.01 | 0.00 | 0.00 | 0.00 | 1.920 | 0.003 | 0.09 | 9.9 |
| 3.3 | 3.70 | 3.76 | 3.70 | -0.01 | 0.05 | 0.02 | 0.01 | 0.02 | 0.02 | 0.00 | 0.00 | 0.00 | 1.929 | 0.004 | 0.13 | 10.1 |
| 3.4 | 3.74 | 3.81 | 3.74 | -0.01 | 0.06 | 0.03 | 0.02 | 0.03 | 0.02 | 0.00 | 0.00 | 0.00 | 1.940 | 0.006 | 0.20 | 10.2 |
| 3.5 | 3.79 | 3.86 | 3.78 | -0.01 | 0.06 | 0.02 | 0.03 | 0.05 | 0.03 | 0.01 | 0.00 | 0.00 | 1.952 | 0.010 | 0.34 | 10.4 |
| 3.6 | 3.84 | 3.91 | 3.83 | -0.01 | 0.06 | 0.03 | 0.06 | 0.10 | 0.05 | 0.02 | 0.00 | 0.00 | 1.966 | 0.018 | 0.66 | 10.6 |
| 3.7 | 3.87 | 3.91 | 3.89 | -0.03 | 0.06 | 0.03 | 0.10 | 0.17 | 0.08 | 0.03 | 0.00 | 0.00 | 1.972 | 0.029 | 1.10 | 10.7 |
| 3.8 | 3.91 | 3.91 | 3.93 | -0.05 | 0.07 | 0.03 | 0.12 | 0.16 | 0.13 | 0.01 | 0.01 | -0.01 | 1.980 | 0.034 | 1.32 | 10.8 |
| 3.9 | 3.96 | 3.97 | 3.97 | -0.03 | 0.06 | 0.04 | 0.19 | 0.19 | 0.19 | -0.01 | 0.01 | 0.00 | 1.992 | 0.048 | 1.89 | 11.0 |
| 4.0 | 3.96 | 4.00 | 3.97 | -0.02 | 0.07 | 0.04 | 0.26 | 0.26 | 0.28 | 0.00 | 0.01 | 0.01 | 1.995 | 0.066 | 2.69 | 11.1 |
| 4.1 | 3.91 | 3.96 | 3.90 | -0.03 | 0.06 | 0.02 | 0.29 | 0.32 | 0.32 | 0.01 | 0.03 | 0.01 | 1.983 | 0.078 | 3.26 | 10.9 |
| 4.2 | 3.89 | 3.94 | 3.89 | -0.04 | 0.04 | 0.03 | 0.24 | 0.29 | 0.25 | 0.00 | 0.02 | -0.01 | 1.978 | 0.066 | 2.80 | 10.8 |
| 4.3 | 3.97 | 4.00 | 3.99 | -0.03 | 0.05 | 0.05 | 0.24 | 0.31 | 0.25 | 0.00 | 0.01 | 0.00 | 1.998 | 0.066 | 2.90 | 11.1 |
| 4.4 | 4.00 | 4.00 | 4.01 | -0.04 | 0.06 | 0.05 | 0.29 | 0.35 | 0.33 | 0.00 | 0.01 | 0.02 | 2.002 | 0.081 | 3.61 | 11.2 |
| 4.5 | 4.01 | 4.00 | 4.01 | -0.04 | 0.06 | 0.04 | 0.32 | 0.36 | 0.36 | -0.01 | 0.01 | 0.01 | 2.003 | 0.087 | 3.96 | 11.2 |
| 4.6 | 4.01 | 4.00 | 4.01 | -0.04 | 0.06 | 0.04 | 0.34 | 0.37 | 0.38 | -0.01 | 0.01 | 0.01 | 2.004 | 0.091 | 4.25 | 11.2 |
| 4.7 | 4.03 | 4.02 | 4.01 | -0.04 | 0.06 | 0.04 | 0.35 | 0.37 | 0.39 | -0.01 | 0.02 | 0.02 | 2.006 | 0.093 | 4.42 | 11.3 |
| 4.8 | 4.05 | 4.04 | 4.01 | -0.04 | 0.06 | 0.05 | 0.38 | 0.38 | 0.40 | -0.02 | 0.02 | 0.02 | 2.011 | 0.096 | 4.65 | 11.4 |
| 4.9 | 4.05 | 4.05 | 4.02 | -0.03 | 0.06 | 0.04 | 0.39 | 0.39 | 0.41 | -0.02 | 0.02 | 0.03 | 2.012 | 0.098 | 4.88 | 11.4 |
| 5.0 | 4.07 | 4.06 | 4.02 | -0.03 | 0.05 | 0.03 | 0.39 | 0.38 | 0.38 | -0.02 | 0.02 | 0.04 | 2.015 | 0.095 | 4.83 | 11.4 |
| 5.1 | 4.07 | 4.09 | 4.06 | -0.01 | 0.05 | 0.02 | 0.41 | 0.37 | 0.37 | -0.02 | 0.01 | 0.03 | 2.021 | 0.094 | 4.88 | 11.5 |
| 5.2 | 4.08 | 4.12 | 4.10 | -0.02 | 0.06 | 0.03 | 0.37 | 0.35 | 0.37 | -0.01 | 0.00 | 0.02 | 2.027 | 0.090 | 4.73 | 11.6 |
| 5.3 | 4.13 | 4.18 | 4.12 | -0.01 | 0.07 | 0.03 | 0.34 | 0.33 | 0.35 | -0.01 | 0.00 | 0.02 | 2.038 | 0.084 | 4.51 | 11.7 |
| 5.4 | 4.20 | 4.24 | 4.17 | -0.01 | 0.08 | 0.03 | 0.32 | 0.34 | 0.32 | 0.00 | 0.00 | 0.02 | 2.051 | 0.079 | 4.35 | 11.9 |
| 5.5 | 4.26 | 4.29 | 4.26 | -0.02 | 0.09 | 0.03 | 0.32 | 0.32 | 0.29 | 0.01 | 0.01 | 0.03 | 2.067 | 0.075 | 4.20 | 12.2 |
| 5.6 | 4.34 | 4.38 | 4.36 | -0.02 | 0.09 | 0.03 | 0.30 | 0.30 | 0.30 | 0.02 | 0.02 | 0.02 | 2.089 | 0.071 | 4.04 | 12.5 |
| 5.7 | 4.45 | 4.49 | 4.46 | -0.03 | 0.09 | 0.03 | 0.32 | 0.31 | 0.33 | 0.02 | 0.03 | 0.02 | 2.114 | 0.075 | 4.36 | 12.9 |
| 5.8 | 4.53 | 4.59 | 4.52 | -0.05 | 0.09 | 0.04 | 0.35 | 0.33 | 0.35 | 0.02 | 0.03 | 0.01 | 2.134 | 0.081 | 4.76 | 13.1 |
| 5.9 | 4.62 | 4.72 | 4.64 | -0.05 | 0.08 | 0.05 | 0.36 | 0.35 | 0.34 | 0.02 | 0.03 | 0.01 | 2.160 | 0.081 | 4.87 | 13.5 |
| 6.0 | 4.77 | 4.86 | 4.79 | -0.07 | 0.09 | 0.07 | 0.40 | 0.45 | 0.41 | 0.04 | 0.01 | 0.01 | 2.194 | 0.095 | 5.80 | 14.1 |
| 6.1 | 4.86 | 4.90 | 4.90 | -0.10 | 0.11 | 0.10 | 0.50 | 0.53 | 0.51 | -0.01 | 0.02 | 0.04 | 2.214 | 0.116 | 7.19 | 14.4 |
| 6.2 | 4.93 | 5.02 | 4.99 | -0.05 | 0.13 | 0.11 | 0.55 | 0.57 | 0.60 | -0.03 | 0.02 | 0.09 | 2.236 | 0.128 | 8.04 | 14.7 |
| 6.3 | 5.07 | 5.15 | 5.07 | -0.04 | 0.15 | 0.06 | 0.60 | 0.66 | 0.72 | 0.04 | 0.05 | 0.16 | 2.263 | 0.146 | 9.29 | 15.2 |
| 6.4 | 5.20 | 5.29 | 5.12 | -0.11 | 0.14 | -0.03 | 0.76 | 0.81 | 0.80 | 0.05 | 0.09 | 0.14 | 2.287 | 0.173 | 11.20 | 15.6 |
| 6.5 | 5.20 | 5.33 | 5.20 | -0.14 | 0.10 | -0.03 | 0.87 | 0.99 | 0.90 | 0.01 | 0.12 | 0.09 | 2.299 | 0.200 | 13.15 | 15.8 |
| 6.6 | 5.30 | 5.33 | 5.23 | -0.15 | 0.08 | -0.06 | 0.89 | 1.10 | 0.98 | -0.01 | 0.10 | 0.09 | 2.310 | 0.214 | 14.34 | 16.0 |
| 6.7 | 5.46 | 5.36 | 5.35 | -0.17 | 0.09 | -0.08 | 1.01 | 1.16 | 1.00 | -0.05 | 0.10 | 0.03 | 2.333 | 0.227 | 15.41 | 16.4 |
| 6.8 | 5.54 | 5.44 | 5.49 | -0.18 | 0.07 | -0.02 | 1.19 | 1.23 | 1.12 | -0.11 | 0.12 | -0.01 | 2.356 | 0.251 | 17.29 | 16.8 |
| 6.9 | 5.59 | 5.53 | 5.63 | -0.13 | 0.04 | 0.03 | 1.28 | 1.32 | 1.24 | -0.17 | 0.13 | 0.03 | 2.379 | 0.269 | 18.83 | 17.2 |
| 7.0 | 5.75 | 5.62 | 5.78 | -0.08 | 0.02 | 0.01 | 1.43 | 1.44 | 1.48 | -0.17 | 0.09 | 0.07 | 2.409 | 0.300 | 21.31 | 17.7 |
| 7.1 | 5.82 | 5.71 | 5.79 | -0.07 | 0.05 | -0.01 | 1.63 | 1.50 | 1.69 | -0.16 | 0.07 | 0.09 | 2.426 | 0.331 | 23.85 | 18.1 |
| 7.2 | 5.90 | 5.94 | 5.83 | -0.05 | 0.05 | -0.05 | 1.78 | 1.62 | 1.85 | -0.17 | 0.08 | 0.08 | 2.453 | 0.357 | 26.03 | 18.6 |
| 7.3 | 6.01 | 6.12 | 5.88 | -0.02 | 0.07 | -0.07 | 2.00 | 1.90 | 2.02 | -0.19 | 0.06 | 0.07 | 2.483 | 0.397 | 29.40 | 19.2 |
| 7.4 | 6.09 | 6.18 | 5.92 | 0.03 | 0.10 | -0.09 | 2.22 | 2.18 | 2.17 | -0.20 | 0.10 | 0.05 | 2.501 | 0.438 | 32.87 | 19.6 |
| 7.5 | 6.21 | 6.27 | 6.05 | 0.09 | 0.06 | -0.11 | 2.51 | 2.43 | 2.36 | -0.15 | 0.13 | 0.02 | 2.531 | 0.480 | 36.52 | 20.3 |
| 7.6 | 6.18 | 6.32 | 6.11 | 0.08 | 0.05 | -0.11 | 2.91 | 2.74 | 2.60 | -0.08 | 0.12 | -0.03 | 2.548 | 0.539 | 41.55 | 20.9 |
| 7.7 | 6.05 | 6.34 | 6.24 | 0.03 | 0.05 | -0.09 | 3.13 | 2.99 | 2.85 | -0.04 | 0.13 | -0.05 | 2.560 | 0.584 | 45.59 | 21.3 |
| 7.8 | 6.08 | 6.50 | 6.32 | -0.04 | 0.02 | -0.10 | 3.33 | 3.33 | 3.23 | -0.12 | 0.18 | -0.08 | 2.590 | 0.637 | 50.32 | 22.1 |
| 7.9 | 6.10 | 6.51 | 6.31 | 0.07 | -0.08 | -0.05 | 3.70 | 3.90 | 3.64 | -0.16 | 0.17 | -0.18 | 2.612 | 0.718 | 57.49 | 23.0 |
| 8.0 | 5.97 | 6.30 | 6.24 | 0.08 | -0.12 | 0.08 | 4.09 | 4.41 | 4.06 | -0.06 | 0.03 | -0.15 | 2.610 | 0.802 | 65.04 | 23.7 |
| 8.1 | 5.80 | 6.01 | 6.11 | 0.03 | -0.01 | 0.09 | 4.43 | 4.86 | 4.58 | -0.11 | -0.05 | -0.06 | 2.600 | 0.889 | 72.95 | 24.4 |
| 8.2 | 5.60 | 5.60 | 5.69 | 0.12 | 0.04 | 0.05 | 4.81 | 5.26 | 5.02 | -0.12 | -0.04 | -0.07 | 2.567 | 0.980 | 81.41 | 25.0 |
| 8.3 | 5.20 | 5.12 | 5.33 | 0.12 | 0.13 | 0.12 | 5.20 | 5.43 | 5.23 | -0.02 | -0.06 | -0.08 | 2.514 | 1.051 | 88.44 | 25.3 |
| 8.4 | 4.73 | 4.79 | 5.05 | 0.04 | 0.21 | 0.13 | 5.28 | 5.53 | 5.48 | -0.02 | 0.02 | 0.02 | 2.464 | 1.102 | 93.83 | 25.4 |
| 8.5 | 4.49 | 4.51 | 4.65 | 0.08 | 0.23 | 0.07 | 5.35 | 5.65 | 5.78 | -0.06 | 0.10 | 0.03 | 2.425 | 1.153 | 99.36 | 25.7 |
| 8.6 | 4.20 | 4.18 | 4.16 | 0.08 | 0.19 | 0.11 | 5.46 | 5.85 | 5.93 | 0.00 | 0.21 | 0.00 | 2.376 | 1.210 | 105.44 | 26.1 |
| 8.7 | 3.91 | 3.78 | 3.71 | 0.05 | 0.11 | 0.11 | 5.57 | 6.00 | 5.99 | 0.02 | 0.20 | 0.11 | 2.321 | 1.261 | 111.19 | 26.4 |
| 8.8 | 3.57 | 3.26 | 3.27 | -0.01 | 0.12 | -0.02 | 5.68 | 6.04 | 5.97 | 0.00 | 0.21 | 0.11 | 2.253 | 1.308 | 116.70 | 26.7 |
| 8.9 | 3.20 | 2.87 | 2.85 | -0.01 | 0.12 | -0.03 | 5.66 | 5.87 | 5.89 | -0.06 | 0.23 | 0.00 | 2.179 | 1.333 | 120.22 | 26.6 |
| 9.0 | 2.92 | 2.62 | 2.51 | 0.03 | 0.13 | 0.04 | 5.59 | 5.80 | 5.70 | -0.08 | 0.34 | -0.04 | 2.119 | 1.344 | 122.64 | 26.5 |
| 9.1 | 2.72 | 2.29 | 2.29 | 0.05 | -0.07 | 0.11 | 5.59 | 5.72 | 5.56 | -0.05 | 0.41 | 0.00 | 2.069 | 1.359 | 125.34 | 26.5 |
| 9.2 | 2.43 | 2.02 | 2.05 | 0.02 | -0.17 | 0.08 | 5.64 | 5.62 | 5.47 | -0.06 | 0.25 | 0.07 | 2.018 | 1.381 | 128.80 | 26.7 |
| 9.3 | 2.08 | 1.70 | 1.81 | 0.05 | -0.13 | 0.06 | 5.62 | 5.47 | 5.31 | -0.09 | 0.19 | 0.06 | 1.954 | 1.399 | 131.85 | 26.8 |
| 9.4 | 1.66 | 1.48 | 1.66 | 0.09 | -0.13 | 0.05 | 5.52 | 5.25 | 5.19 | -0.11 | 0.16 | 0.05 | 1.891 | 1.406 | 133.98 | 26.8 |
| 9.5 | 1.35 | 1.34 | 1.46 | 0.16 | -0.10 | 0.08 | 5.20 | 5.10 | 5.11 | -0.05 | 0.13 | 0.06 | 1.831 | 1.403 | 135.09 | 26.6 |
| 9.6 | 1.23 | 1.08 | 1.22 | 0.10 | -0.10 | 0.05 | 4.97 | 4.97 | 4.99 | 0.03 | 0.13 | 0.09 | 1.773 | 1.403 | 136.56 | 26.6 |
| 9.7 | 1.09 | 0.93 | 1.01 | 0.07 | -0.08 | 0.03 | 4.80 | 4.67 | 4.80 | -0.03 | 0.13 | 0.09 | 1.713 | 1.388 | 136.49 | 26.2 |
| 9.8 | 0.93 | 0.86 | 0.80 | 0.13 | -0.09 | 0.04 | 4.64 | 4.52 | 4.57 | -0.01 | 0.13 | 0.07 | 1.662 | 1.378 | 136.83 | 26.0 |
| 9.9 | 0.83 | 0.73 | 0.75 | 0.12 | -0.10 | 0.05 | 4.41 | 4.30 | 4.26 | 0.04 | 0.14 | 0.09 | 1.606 | 1.346 | 135.04 | 25.3 |
| 10.0 | 0.77 | 0.71 | 0.81 | 0.11 | -0.14 | 0.05 | 4.30 | 4.10 | 4.14 | 0.06 | 0.11 | 0.12 | 1.583 | 1.320 | 133.84 | 24.8 |
| 10.1 | 0.59 | 0.68 | 0.69 | 0.07 | -0.10 | 0.01 | 4.13 | 3.97 | 4.12 | 0.11 | 0.07 | 0.14 | 1.546 | 1.318 | 134.87 | 24.7 |
| 10.2 | 0.50 | 0.64 | 0.49 | -0.01 | -0.07 | -0.03 | 3.87 | 3.84 | 3.90 | 0.10 | 0.07 | 0.12 | 1.491 | 1.297 | 134.08 | 24.4 |
| 10.3 | 0.52 | 0.57 | 0.51 | -0.04 | -0.06 | -0.02 | 3.60 | 3.70 | 3.62 | 0.04 | 0.09 | 0.08 | 1.452 | 1.253 | 130.84 | 23.4 |
| 10.4 | 0.60 | 0.54 | 0.54 | -0.02 | -0.07 | -0.01 | 3.46 | 3.48 | 3.51 | -0.01 | 0.09 | 0.10 | 1.430 | 1.218 | 128.36 | 22.6 |
| 10.5 | 0.64 | 0.62 | 0.53 | 0.02 | -0.04 | -0.03 | 3.32 | 3.33 | 3.36 | -0.01 | 0.09 | 0.10 | 1.412 | 1.182 | 125.74 | 21.7 |
| 10.6 | 0.73 | 0.65 | 0.54 | 0.02 | -0.05 | -0.03 | 3.25 | 3.25 | 3.22 | 0.02 | 0.14 | 0.09 | 1.405 | 1.154 | 123.94 | 21.0 |
| 10.7 | 0.73 | 0.69 | 0.58 | 0.00 | -0.08 | -0.03 | 3.25 | 3.14 | 3.12 | 0.02 | 0.15 | 0.09 | 1.397 | 1.133 | 122.91 | 20.5 |
| 10.8 | 0.64 | 0.75 | 0.59 | -0.01 | -0.11 | -0.03 | 3.15 | 3.11 | 3.01 | 0.02 | 0.14 | 0.12 | 1.382 | 1.117 | 122.32 | 20.1 |
| 11.0 | 0.79 | 0.72 | 0.71 | -0.02 | -0.15 | -0.12 | 2.88 | 2.93 | 2.81 | -0.02 | 0.16 | 0.07 | 1.361 | 1.056 | 117.70 | 18.6 |
| 11.5 | 0.95 | 0.92 | 0.98 | 0.03 | -0.18 | -0.08 | 2.76 | 2.74 | 2.60 | 0.00 | -0.01 | 0.04 | 1.381 | 0.977 | 113.91 | 16.7 |
| 12.0 | 1.07 | 1.05 | 1.15 | 0.03 | -0.12 | -0.05 | 2.75 | 2.75 | 2.65 | 0.00 | 0.00 | 0.06 | 1.417 | 0.958 | 116.58 | 16.2 |
| 12.5 | 1.09 | 0.93 | 1.05 | 0.03 | -0.13 | -0.02 | 2.90 | 2.91 | 2.88 | -0.01 | 0.00 | -0.02 | 1.432 | 1.013 | 128.29 | 17.5 |
| 13.0 | 0.68 | 0.64 | 0.71 | 0.01 | -0.09 | -0.07 | 3.12 | 2.98 | 3.02 | 0.02 | -0.07 | 0.01 | 1.377 | 1.104 | 145.48 | 19.8 |
| 13.5 | 0.22 | 0.29 | 0.37 | 0.06 | -0.02 | -0.13 | 2.88 | 2.94 | 2.92 | 0.05 | -0.05 | 0.08 | 1.268 | 1.148 | 157.05 | 21.5 |
| 14.0 | 0.10 | 0.09 | 0.14 | -0.01 | -0.02 | -0.05 | 2.58 | 2.61 | 2.63 | 0.05 | -0.03 | -0.04 | 1.166 | 1.118 | 158.70 | 21.5 |
| 14.5 | -0.02 | -0.06 | 0.03 | 0.01 | -0.05 | -0.03 | 2.38 | 2.39 | 2.39 | 0.03 | 0.01 | -0.03 | 1.088 | 1.097 | 161.19 | 21.8 |
| 15.0 | -0.12 | -0.19 | -0.20 | -0.03 | -0.06 | -0.03 | 2.15 | 2.16 | 2.21 | 0.03 | -0.03 | -0.06 | 1.002 | 1.084 | 164.78 | 22.7 |
| 15.5 | -0.32 | -0.28 | -0.21 | 0.01 | -0.01 | 0.02 | 1.89 | 1.90 | 1.91 | -0.02 | -0.03 | 0.01 | 0.908 | 1.046 | 164.40 | 23.3 |
| 16.0 | -0.31 | -0.30 | -0.33 | 0.00 | -0.02 | 0.00 | 1.63 | 1.62 | 1.66 | 0.00 | -0.01 | 0.02 | 0.823 | 0.994 | 161.25 | 23.7 |
| 16.5 | -0.24 | -0.28 | -0.24 | -0.01 | -0.02 | 0.00 | 1.36 | 1.36 | 1.43 | -0.01 | -0.05 | 0.00 | 0.760 | 0.910 | 152.22 | 22.6 |
| 17.0 | -0.18 | -0.18 | -0.19 | -0.01 | -0.01 | -0.02 | 1.17 | 1.17 | 1.21 | -0.01 | -0.04 | 0.00 | 0.711 | 0.831 | 143.12 | 21.4 |
| 17.5 | 0.01 | -0.05 | -0.07 | 0.01 | 0.00 | -0.01 | 1.05 | 1.03 | 1.04 | 0.00 | -0.02 | 0.00 | 0.709 | 0.734 | 130.25 | 18.1 |
| 18.0 | 0.07 | 0.02 | 0.06 | 0.00 | -0.02 | -0.02 | 0.98 | 0.89 | 0.93 | -0.02 | -0.01 | -0.02 | 0.701 | 0.665 | 121.40 | 16.0 |
| 18.5 | 0.12 | 0.13 | 0.14 | 0.02 | -0.02 | 0.00 | 0.88 | 0.82 | 0.87 | 0.01 | 0.00 | -0.01 | 0.705 | 0.607 | 113.81 | 13.9 |
| 19.0 | 0.20 | 0.23 | 0.20 | 0.00 | -0.02 | 0.01 | 0.78 | 0.77 | 0.82 | 0.02 | -0.02 | -0.01 | 0.716 | 0.552 | 106.26 | 11.9 |
| 19.5 | 0.28 | 0.32 | 0.26 | -0.01 | -0.01 | 0.01 | 0.72 | 0.72 | 0.72 | 0.02 | -0.01 | 0.00 | 0.729 | 0.495 | 97.85 | 9.9 |
| 20.0 | 0.38 | 0.37 | 0.39 | 0.00 | -0.02 | -0.01 | 0.67 | 0.69 | 0.65 | 0.00 | -0.03 | 0.00 | 0.757 | 0.444 | 90.01 | 7.8 |
| 20.5 | 0.48 | 0.50 | 0.49 | 0.00 | -0.01 | -0.02 | 0.67 | 0.64 | 0.64 | 0.01 | -0.01 | 0.00 | 0.807 | 0.403 | 83.80 | 5.8 |
| 21.0 | 0.57 | 0.57 | 0.60 | 0.02 | -0.02 | -0.02 | 0.61 | 0.63 | 0.63 | -0.01 | 0.00 | 0.00 | 0.848 | 0.369 | 78.55 | 4.5 |
| 21.5 | 0.75 | 0.70 | 0.75 | 0.02 | -0.03 | -0.03 | 0.65 | 0.66 | 0.64 | 0.01 | -0.02 | -0.02 | 0.925 | 0.351 | 76.44 | 3.4 |
| 22.0 | 0.87 | 0.82 | 0.89 | 0.02 | -0.02 | -0.01 | 0.75 | 0.69 | 0.71 | 0.01 | -0.03 | -0.01 | 0.994 | 0.360 | 80.27 | 3.2 |
| 22.5 | 1.00 | 1.03 | 1.12 | -0.02 | -0.02 | -0.05 | 0.89 | 0.82 | 0.97 | 0.05 | -0.07 | -0.03 | 1.101 | 0.406 | 92.60 | 3.8 |
| 23.0 | 1.13 | 1.08 | 0.99 | -0.05 | 0.04 | 0.05 | 1.25 | 1.25 | 1.39 | -0.03 | -0.10 | -0.07 | 1.172 | 0.553 | 128.81 | 6.7 |

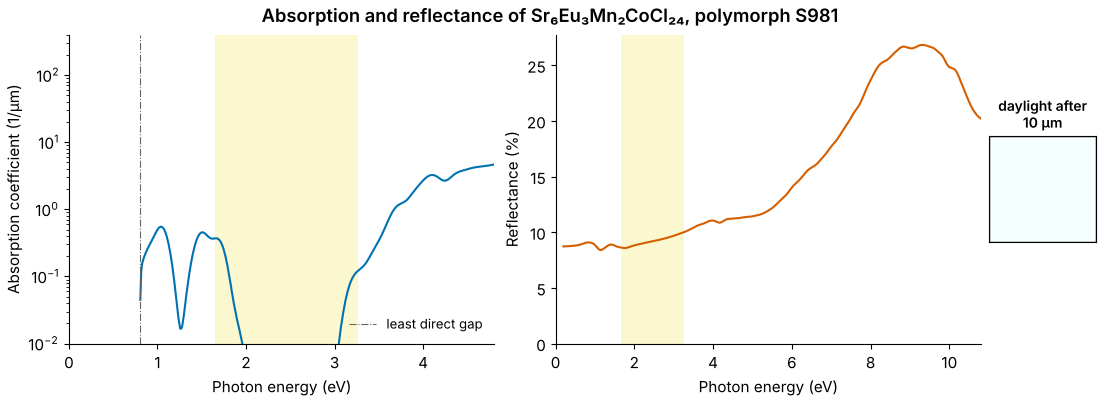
The absorption coefficient of the mean permittivity (left), and the reflectance face on as a mean over polarisations, smoothed by 0.05 eV (middle), moved up by 0.44 eV to HSE06's gap. Yellow marks the visible range. The square is the colour of daylight after 10 µm of the crystal, with no loss to reflection.

Daylight that has passed 10 µm of the crystal has the CIELAB coordinates L* 100, a* -3, b* -1, which is colourless. With no shift it has L* 100, a* -14, b* 32, which is yellow-green. Daylight and the eye are the CIE's standards, D65 and the observer of 1931. Excitons, which are left out, absorb below the gap, and so could colour it.

These are the most prominent peaks of the mean ε₂ between bands below 11 eV, after smoothing by 0.1 eV. The shares are those of the transitions within 0.25 eV of each, by the shells on which they start and end.

| Energy (eV) | ε₂ | Largest shares |
| --- | --- | --- |
| 8.78 | 5.85 | Cl p → Sr d 47% and Cl p → Eu d 12% |

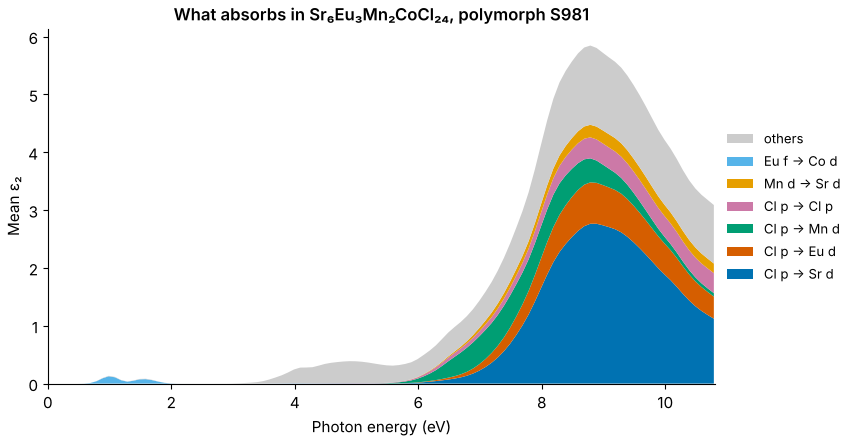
The mean ε₂, moved up by 0.44 eV to HSE06's gap, smoothed by 0.1 eV and split by the shells on which its transitions start and end. The shares are those at the coarser mesh's points, by the states' weights in the atoms' spheres.

#### Energy loss and films

A fast electron loses energy in proportion to −Im(1/ε), which peaks at a plasmon, where ε₁ passes through zero. A peak at which ε₁ stays far from zero comes from transitions between bands, and the main plasmon can lie above the range shown. Local fields, which are left out, move such peaks, and transitions above 30 eV count here only by their static part.

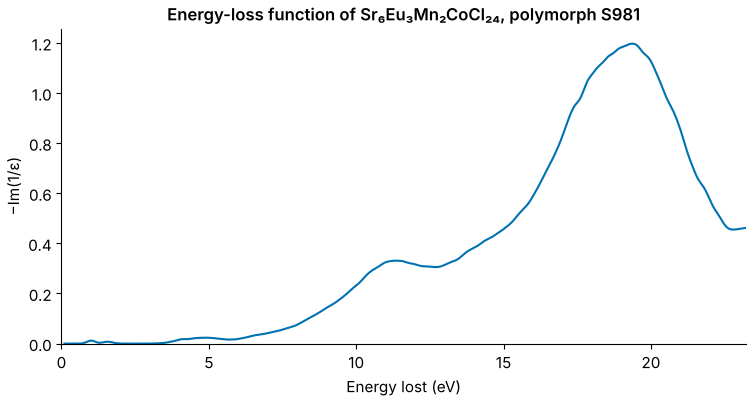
The loss function of the mean permittivity, as fast electrons would see it at small angles, moved up by 0.44 eV to HSE06's gap, smoothed by 0.1 eV.

| Peak (eV) | −Im(1/ε) | ε₁ there | ε₂ there |
| --- | --- | --- | --- |
| 19.36 | 1.20 | 0.26 | 0.74 |

A free-standing film of thickness d passes the share |(1 − r²) e^(iδ) / (1 − r² e^(2iδ))|² of the light, with r = (√ε − 1)/(√ε + 1) and δ = 2π √ε d/λ. The table gives it in %, for the mean permittivity.

| Wavelength (nm) | 50 nm | 200 nm | 1000 nm |
| --- | --- | --- | --- |
| 193 | 41.2 | 6.9 | 0.0 |
| 248 | 67.2 | 29.6 | 0.6 |
| 355 | 65.6 | 79.2 | 67.5 |
| 405 | 67.7 | 94.0 | 68.1 |
| 486 | 71.7 | 69.4 | 78.3 |
| 589 | 77.0 | 81.6 | 79.1 |
| 656 | 80.0 | 94.0 | 71.0 |
| 1064 | 89.6 | 76.1 | 64.2 |
| 1550 | 94.3 | 69.5 | 71.3 |
| 2500 | 97.8 | 78.7 | 70.4 |

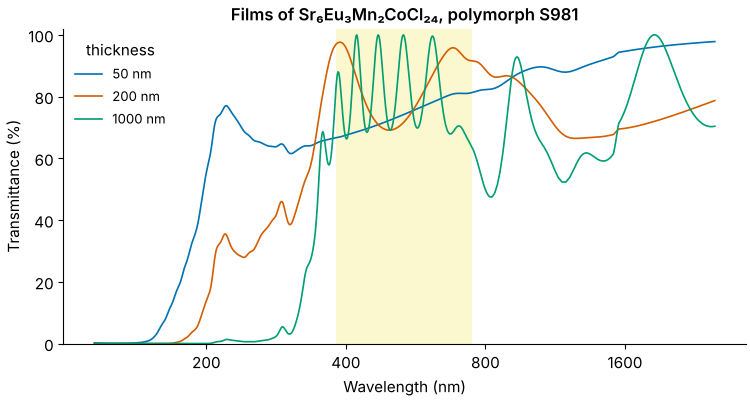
The transmittance of free-standing films of fine grains, with their interference fringes, moved up by 0.44 eV to HSE06's gap. Yellow marks the visible range.

#### Refractive index

Under the gap the principal indices are the roots of the tensor's eigenvalues, and the birefringence is the greatest less the least. The lattice's part, which lowers the index in the infrared, is left out.

| Wavelength (nm) | Least | Middle | Greatest | Mean | Birefringence |
| --- | --- | --- | --- | --- | --- |
| 2500 | 1.823 | 1.841 | 1.866 | 1.843 | 0.044 |
| 5000 | 1.820 | 1.838 | 1.859 | 1.839 | 0.039 |

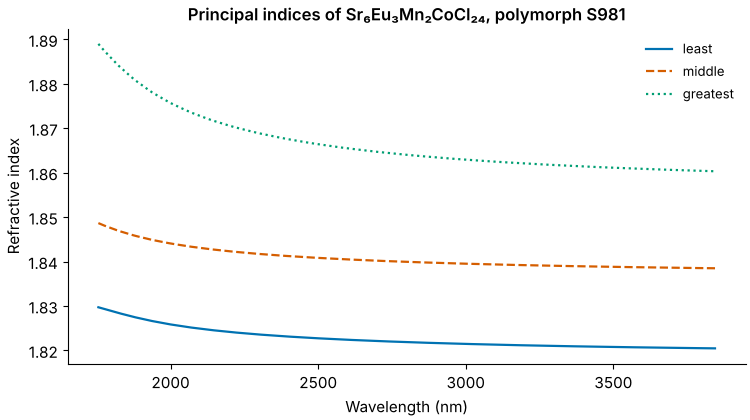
The three principal refractive indices where the crystal doesn't absorb by direct transitions, moved up by 0.44 eV to HSE06's gap. The lattice's part is left out.

Up to 0.60 eV the mean permittivity fits Sellmeier's form n² = 3.3107 + 0.0667 λ²/(λ² − 1.48756), with λ in µm, and misses by 9.2e-05 as a root mean square. From it come the group index, n − λ dn/dλ, and the dispersion of the group velocity, λ³/(2πc²) d²n/dλ². The lattice's part, which turns the dispersion negative in the infrared, is left out.

| Wavelength (nm) | Index | Group index | Dispersion (fs²/mm) |
| --- | --- | --- | --- |
| 2500 | 1.843 | 1.858 | 278 |

#### As a solar absorber

A film of thickness d with a mirror behind it absorbs the share 1 − exp(−2αd) of each energy in the standard spectrum AM1.5G (ASTM G173, 1000 W/m²), which gives its short-circuit current J. Its dark current is taken as the emission of a perfect absorber with its gap of 0.8040 eV, without spin–orbit coupling, at 300 K: J₀ = 2πq (kT)³ (x² + 2x + 2) exp(−x)/(h³c²) = 8.79e-09 mA/cm², with q the electron's charge and x the gap over kT. So a weak edge lowers the current, and isn't allowed to raise the open-circuit voltage, V = kT ln(J/J₀ + 1)/q. The efficiency is the greatest power on the diode's curve, J × V × the fill factor, over the sunlight's. All the sunlight above the gap would give 54.2 mA/cm² and 26.0%, which is Shockley and Queisser's limit. Defects, reflection and transport are left out.

| Thickness (nm) | J (mA/cm²) | Share of the light above the gap (%) | V (V) | Fill factor | Efficiency (%) |
| --- | --- | --- | --- | --- | --- |
| 50 | 1.04 | 2 | 0.481 | 0.798 | 0.4 |
| 100 | 2.04 | 4 | 0.498 | 0.803 | 0.8 |
| 200 | 3.93 | 7 | 0.515 | 0.807 | 1.6 |
| 500 | 8.80 | 16 | 0.536 | 0.813 | 3.8 |
| 1000 | 14.87 | 27 | 0.549 | 0.816 | 6.7 |
| 2000 | 22.33 | 41 | 0.560 | 0.819 | 10.2 |
| 5000 | 30.65 | 57 | 0.568 | 0.820 | 14.3 |

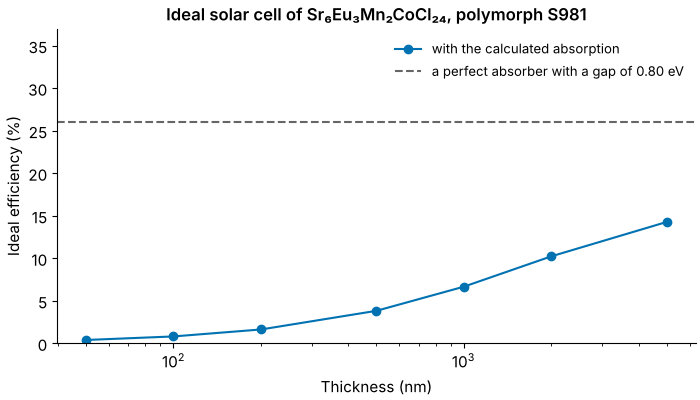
An ideal solar cell's efficiency against the film's thickness, with two passes of the light and a perfect absorber's dark current.

#### Error bars

Each value was found again from the coarser mesh's spectrum, and with the gap raised by its own error bar. Its error bar is the root of the sum of the two changes' squares. That covers the sampling of the Brillouin zone alone. The last column has each value with r²SCAN+rVV10+U's own gap. Neither covers excitons, local fields or the lattice's motion.

|  | Finer mesh | Coarser mesh | Gap raised by its error bar | ± | Shifted by 0.67 eV | With no shift |
| --- | --- | --- | --- | --- | --- | --- |
| Mean electronic permittivity after the shift | 3.377 | 3.385 | 3.375 | 0.008 | 3.317 | 3.516 |
| Least principal permittivity | 3.309 | 3.316 | 3.307 | 0.007 | 3.254 | 3.426 |
| Greatest principal permittivity | 3.448 | 3.469 | 3.445 | 0.021 | 3.379 | 3.622 |
| Mean index at 2500 nm | 1.8433 | 1.8457 | 1.8426 | 0.0025 | 1.8247 | – |
| Birefringence at 2500 nm without local fields | 0.0437 | 0.0487 | 0.0433 | 0.0051 | 0.0369 | – |
| Energy at which absorption first reaches 1 per µm (eV) | 3.673 | 3.666 | 3.680 | 0.011 | 3.890 | 3.276 |
| Absorption 0.5 eV above the least direct gap (1/µm) | 0.03 | 0.04 | 0.03 | 0.01 | 0.04 | 0.02 |
| Absorption 1 eV above the least direct gap (1/µm) | 0.11 | 0.10 | 0.11 | 0.01 | 0.13 | 0.08 |
| Ideal solar efficiency of a 500 nm film (%) | 3.83 | 4.04 | 3.91 | 0.23 | 5.86 | 0.52 |
| Ideal solar efficiency of a 2 µm film (%) | 10.23 | 10.55 | 10.44 | 0.38 | 14.66 | 1.81 |
| Solar limit of a perfect absorber with the same gap (%) | 26.02 | 26.02 | 26.15 | 0.14 | 31.78 | 8.08 |
| Reflectance at 589 nm (%) | 8.91 | 8.93 | 8.90 | 0.02 | 8.54 | 9.51 |

The error bar of HSE06's gaps is the 0.0083 eV between its two meshes, and covers the mesh alone.

#### Limits

The filling of the f shell comes from one start, and other fillings weren't searched here.

The band edges were sought only at the meshes' points, so the gaps are upper limits, which the error bars don't cover.

The shift rests on HSE06. Another hybrid can give another gap, which the error bars don't cover.

Local fields differ between the axes, so they can change the birefringence by far more than its error bar here. A self-consistent response to a field includes them, and this spectrum doesn't.

Gaussians at a few k-points give the absorption just above the edge as separate bumps, and what they spill under the least direct gap is cut from ε₂ but kept in ε₁. So the onset and any thin film's efficiency are rough.

Transitions within an open shell (d–d or f–f), which are weak but can set a crystal's colour, aren't described by independent electrons. Nor are the multiplets and the pull of a hole left in such a shell, so an edge that starts on one is rough.



Not in the ±: the run with spin–orbit coupling ended with another net spin moment than the run without it (33.9 μB against 28.0), so the gap's change includes a change of the spins, and is unreliable.

Further known sources of error: the limited number of empty bands.

## Carrier masses of Sr6Eu3Mn2CoCl24 (S981)

The bands are VASP's, in r²SCAN, with a Hubbard U where the polymorph has one.

The values are those of state S961, which stands for the polymorph.

### The bands

The cell, in Å, is the one relaxed in r²SCAN+rVV10, with 36 atoms. Tensors below are in its Cartesian frame, directions in square brackets are the nearest short multiples of its vectors, within 8°, and k-points are fractions of its reciprocal vectors.

```
    8.7260     0.0000     0.0000
   -0.5416     8.7480     0.0000
   -2.4094    -1.8967    11.6828
```

The density was found in r²SCAN+U without spin–orbit coupling, in VASP, with plane waves to 500 eV on a 3×3×3 mesh. rVV10, which serves the forces, is left out. U − J is 3 eV on Mn d, as fixed by matching half of HSE06's gap in this compound; 3 eV on Co d, as fixed by matching half of HSE06's gap in this compound; 4.1 eV on Eu f, as fixed by matching HSE06's gap in this compound. In the run that relaxed it, with no Hubbard term, the cell was a metal. The moments were started opposed, as in the lowest of the calculated orders that fit this cell, with a net 28 μB, and the cell ended with 28.0. That state is kept at every temperature. That parts the two spins' edges by over 1.2 eV for holes and over 1.2 eV for electrons. Once heat disorders the moments both spins would count alike, which can double a band's effective density of states and add up to (k/e) ln 2 to the size of its Seebeck coefficient.

VASP printed these iterations, with the energy, its change and the residuals:

```
       N       E                     dE             d eps       ncg     rms          rms(c)
DAV:   1     0.352109534250E+04    0.35211E+04   -0.14543E+05 18750   0.154E+03
DAV:   2     0.248839628867E+02   -0.34962E+04   -0.32257E+04 21315   0.583E+02
DAV:   3    -0.570467556661E+03   -0.59535E+03   -0.58000E+03 23115   0.249E+02
DAV:   4    -0.604260592614E+03   -0.33793E+02   -0.33298E+02 23265   0.572E+01
DAV:   5    -0.606348907359E+03   -0.20883E+01   -0.20513E+01 18585   0.161E+01
DAV:   6    -0.606842623719E+03   -0.49372E+00   -0.48830E+00 23250   0.909E+00    0.736E+01
DAV:   7    -0.512387155259E+03    0.94455E+02   -0.97431E+01 22005   0.819E+01    0.593E+01
DAV:   8    -0.512311738647E+03    0.75417E-01   -0.16082E+02 23025   0.906E+01    0.394E+01
DAV:   9    -0.514170121620E+03   -0.18584E+01   -0.84281E+00 23340   0.217E+01    0.365E+01
DAV:  10    -0.513823397088E+03    0.34672E+00   -0.23971E+00 23820   0.125E+01    0.330E+01
DAV:  11    -0.513324279290E+03    0.49912E+00   -0.98188E-01 22785   0.117E+01    0.257E+01
DAV:  12    -0.512644361667E+03    0.67992E+00   -0.21826E+00 22110   0.251E+01    0.153E+01
DAV:  13    -0.512568141786E+03    0.76220E-01   -0.28353E+00 24000   0.188E+01    0.893E+00
DAV:  14    -0.512585151847E+03   -0.17010E-01   -0.71516E-01 23880   0.162E+01    0.458E+00
DAV:  15    -0.512614887167E+03   -0.29735E-01   -0.25228E-01 23415   0.191E+00    0.265E+00
DAV:  16    -0.512608730402E+03    0.61568E-02   -0.98167E-02 23115   0.243E+00    0.157E+00
DAV:  17    -0.512611652512E+03   -0.29221E-02   -0.69659E-02 24555   0.252E+00    0.950E-01
DAV:  18    -0.512616139939E+03   -0.44874E-02   -0.40431E-02 23325   0.135E+00    0.686E-01
DAV:  19    -0.512617980865E+03   -0.18409E-02   -0.15871E-02 24180   0.431E-01    0.105E+00
DAV:  20    -0.512619786856E+03   -0.18060E-02   -0.73987E-03 23310   0.596E-01    0.681E-01
DAV:  21    -0.512623576468E+03   -0.37896E-02   -0.64092E-03 23685   0.142E+00    0.375E-01
DAV:  22    -0.512626734925E+03   -0.31585E-02   -0.51786E-03 24030   0.877E-01    0.361E-01
DAV:  23    -0.512629996315E+03   -0.32614E-02   -0.28329E-03 22605   0.985E-01    0.312E-01
DAV:  24    -0.512633086566E+03   -0.30903E-02   -0.26507E-03 21870   0.962E-01    0.353E-01
DAV:  25    -0.512635983544E+03   -0.28970E-02   -0.25447E-03 21000   0.108E+00    0.338E-01
DAV:  26    -0.512638588563E+03   -0.26050E-02   -0.33267E-03 20955   0.132E+00    0.280E-01
DAV:  27    -0.512640559596E+03   -0.19710E-02   -0.31532E-03 21360   0.122E+00    0.227E-01
DAV:  28    -0.512641867166E+03   -0.13076E-02   -0.17879E-03 20175   0.917E-01    0.121E-01
DAV:  29    -0.512642692747E+03   -0.82558E-03   -0.46673E-04 15960   0.395E-01    0.116E-01
DAV:  30    -0.512643222042E+03   -0.52930E-03   -0.61989E-04 16665   0.543E-01    0.107E-01
DAV:  31    -0.512643674108E+03   -0.45207E-03   -0.70473E-04 16110   0.459E-01    0.783E-02
DAV:  32    -0.512644021267E+03   -0.34716E-03   -0.29010E-04 11895   0.288E-01    0.562E-02
DAV:  33    -0.512644377767E+03   -0.35650E-03   -0.11451E-03 16545   0.661E-01    0.647E-02
DAV:  34    -0.512644726747E+03   -0.34898E-03   -0.27533E-04 11985   0.230E-01    0.503E-02
DAV:  35    -0.512644977903E+03   -0.25116E-03   -0.34611E-04 11820   0.297E-01    0.440E-02
DAV:  36    -0.512645221980E+03   -0.24408E-03   -0.85256E-04 14775   0.549E-01    0.474E-02
DAV:  37    -0.512645477191E+03   -0.25521E-03   -0.52507E-04 13260   0.492E-01    0.418E-02
DAV:  38    -0.512645565719E+03   -0.88527E-04   -0.12050E-03 15870   0.692E-01    0.461E-02
DAV:  39    -0.512645852201E+03   -0.28648E-03   -0.23144E-04 11805   0.354E-01    0.309E-02
DAV:  40    -0.512645961370E+03   -0.10917E-03   -0.10635E-04  9315   0.216E-01    0.150E-02
DAV:  41    -0.512645985544E+03   -0.24174E-04   -0.50521E-05  8715   0.269E-01    0.166E-02
DAV:  42    -0.512646029200E+03   -0.43656E-04   -0.15909E-04  9255   0.625E-02    0.169E-02
DAV:  43    -0.512646040671E+03   -0.11471E-04   -0.86541E-05  8565   0.628E-02    0.168E-02
DAV:  44    -0.512646051253E+03   -0.10582E-04   -0.22243E-05  7635   0.820E-02    0.157E-02
DAV:  45    -0.512646047579E+03    0.36741E-05   -0.94353E-06  7515   0.728E-02
   1 F= -.51264605E+03 E0= -.51264605E+03  d E =-.133141E-13  mag=    28.0000
```

Transport needs the bands' slopes within a few kT of each edge, which a uniform mesh smooths over where a valley is narrow. So the levels were found on a 6×6×4 mesh. No band bends sharply enough near an edge to need a finer spacing there. The mesh has 76 distinct k-points. 21 valence and 3 conduction levels come within 1.2 eV of the edges, and BoltzTraP2 fitted each by a Fourier series that reaches 96 Å in real space. The density, the levels and the fit took 15278 s on 60 CPUs (Intel Xeon).

These are the levels in eV that VASP returned at those k-points, beginning with the nearest to either edge. V1 is the highest valence level and C1 the lowest conduction level.

| k | V3 | V2 | V1 | C1 | C2 | C3 |
| --- | --- | --- | --- | --- | --- | --- |
| (0.5, 0, 0) | 4.5318 | 4.5426 | 4.5629 | 4.9076 | 5.4867 | 5.6637 |
| (0, 0, 0) | 4.5305 | 4.5394 | 4.5636 | 4.9117 | 5.4855 | 5.6582 |
| (0, 0, 0.25) | 4.5302 | 4.5400 | 4.5634 | 4.9121 | 5.4873 | 5.6600 |
| (0.167, 0, 0) | 4.5305 | 4.5400 | 4.5634 | 4.9107 | 5.4862 | 5.6595 |
| (0, 0, 0.5) | 4.5300 | 4.5405 | 4.5633 | 4.9127 | 5.4889 | 5.6617 |
| (0.167, 0, −0.25) | 4.5304 | 4.5405 | 4.5633 | 4.9116 | 5.4885 | 5.6613 |
| (0.5, 0.167, 0) | 4.5324 | 4.5424 | 4.5612 | 4.9080 | 5.4840 | 5.6640 |
| (0.167, 0, 0.25) | 4.5301 | 4.5407 | 4.5632 | 4.9111 | 5.4875 | 5.6611 |
| (0.167, 0, 0.5) | 4.5300 | 4.5411 | 4.5631 | 4.9120 | 5.4897 | 5.6629 |
| (0.333, 0, 0) | 4.5313 | 4.5416 | 4.5631 | 4.9086 | 5.4867 | 5.6622 |
| (0.333, 0, 0.25) | 4.5309 | 4.5423 | 4.5629 | 4.9094 | 5.4883 | 5.6637 |
| (0.333, 0, −0.25) | 4.5311 | 4.5419 | 4.5629 | 4.9098 | 5.4896 | 5.6639 |
| (0.333, 0, 0.5) | 4.5307 | 4.5425 | 4.5628 | 4.9106 | 5.4911 | 5.6655 |
| (0.5, 0, 0.25) | 4.5315 | 4.5430 | 4.5628 | 4.9087 | 5.4893 | 5.6652 |
| (0.5, 0, 0.5) | 4.5312 | 4.5433 | 4.5627 | 4.9099 | 5.4917 | 5.6668 |
| (0.333, 0.167, 0) | 4.5314 | 4.5414 | 4.5614 | 4.9086 | 5.4862 | 5.6628 |
| (0.5, 0.333, 0) | 4.5328 | 4.5423 | 4.5582 | 4.9088 | 5.4787 | 5.6647 |
| (0.333, −0.167, 0) | 4.5321 | 4.5416 | 4.5612 | 4.9089 | 5.4825 | 5.6625 |
| (0.333, 0.333, 0) | 4.5315 | 4.5415 | 4.5584 | 4.9090 | 5.4817 | 5.6639 |
| (0.5, 0.167, 0.25) | 4.5320 | 4.5429 | 4.5612 | 4.9090 | 5.4868 | 5.6658 |
| (0.5, 0.167, −0.25) | 4.5320 | 4.5429 | 4.5608 | 4.9090 | 5.4858 | 5.6649 |
| (0.5, 0.5, 0) | 4.5326 | 4.5424 | 4.5569 | 4.9091 | 5.4761 | 5.6650 |
| (0.333, 0.167, 0.25) | 4.5309 | 4.5423 | 4.5614 | 4.9093 | 5.4875 | 5.6646 |
| (0.333, 0.5, 0) | 4.5318 | 4.5418 | 4.5570 | 4.9094 | 5.4778 | 5.6642 |
| (0.333, −0.333, 0) | 4.5323 | 4.5416 | 4.5582 | 4.9094 | 5.4780 | 5.6634 |
| (0, 0.167, 0) | 4.5302 | 4.5397 | 4.5618 | 4.9112 | 5.4850 | 5.6592 |
| (0, 0.167, 0.25) | 4.5299 | 4.5403 | 4.5618 | 4.9119 | 5.4871 | 5.6610 |
| (0.167, 0.167, 0) | 4.5301 | 4.5402 | 4.5618 | 4.9103 | 5.4870 | 5.6604 |
| (0.167, 0.167, 0.25) | 4.5295 | 4.5410 | 4.5617 | 4.9107 | 5.4877 | 5.6622 |
| (0.333, 0.333, 0.25) | 4.5310 | 4.5427 | 4.5582 | 4.9096 | 5.4820 | 5.6652 |
| (0.333, 0.167, −0.25) | 4.5310 | 4.5420 | 4.5611 | 4.9097 | 5.4880 | 5.6639 |
| (0.5, 0.333, 0.25) | 4.5323 | 4.5431 | 4.5580 | 4.9097 | 5.4810 | 5.6660 |
| (0.5, 0.333, −0.25) | 4.5322 | 4.5431 | 4.5577 | 4.9097 | 5.4799 | 5.6650 |
| (0.167, −0.167, 0) | 4.5312 | 4.5402 | 4.5615 | 4.9106 | 5.4828 | 5.6600 |
| (0.167, −0.167, −0.25) | 4.5309 | 4.5405 | 4.5615 | 4.9117 | 5.4864 | 5.6620 |
| (0.167, 0.333, 0) | 4.5296 | 4.5407 | 4.5587 | 4.9098 | 5.4842 | 5.6620 |
| (0.167, 0.5, 0) | 4.5297 | 4.5409 | 4.5573 | 4.9098 | 5.4810 | 5.6627 |
| (0.333, −0.167, 0.25) | 4.5316 | 4.5423 | 4.5608 | 4.9098 | 5.4831 | 5.6633 |
| (0, 0.167, 0.5) | 4.5296 | 4.5412 | 4.5614 | 4.9124 | 5.4860 | 5.6619 |
| (0, 0.167, −0.25) | 4.5298 | 4.5406 | 4.5614 | 4.9118 | 5.4840 | 5.6600 |
| (0.167, 0.167, 0.5) | 4.5293 | 4.5417 | 4.5613 | 4.9115 | 5.4880 | 5.6633 |
| (0.167, 0.167, −0.25) | 4.5297 | 4.5409 | 4.5613 | 4.9111 | 5.4872 | 5.6615 |
| (0, 0.5, 0) | 4.5287 | 4.5407 | 4.5575 | 4.9100 | 5.4827 | 5.6620 |
| (0.333, 0.333, −0.25) | 4.5311 | 4.5424 | 4.5579 | 4.9100 | 5.4831 | 5.6643 |
| (0.5, 0.5, 0.25) | 4.5321 | 4.5433 | 4.5564 | 4.9100 | 5.4775 | 5.6654 |
| (0.333, −0.167, −0.25) | 4.5319 | 4.5419 | 4.5612 | 4.9102 | 5.4863 | 5.6644 |
| (0.333, 0.5, 0.25) | 4.5311 | 4.5430 | 4.5565 | 4.9101 | 5.4770 | 5.6647 |
| (0.333, −0.333, 0.25) | 4.5317 | 4.5427 | 4.5576 | 4.9101 | 5.4773 | 5.6636 |
| (0.5, 0.167, 0.5) | 4.5316 | 4.5434 | 4.5608 | 4.9101 | 5.4886 | 5.6668 |
| (0.167, −0.167, 0.25) | 4.5306 | 4.5411 | 4.5611 | 4.9111 | 5.4821 | 5.6608 |
| (0.167, −0.167, 0.5) | 4.5305 | 4.5414 | 4.5611 | 4.9122 | 5.4856 | 5.6628 |
| (0.167, −0.333, 0) | 4.5307 | 4.5406 | 4.5584 | 4.9102 | 5.4804 | 5.6616 |
| (0.333, 0.167, 0.5) | 4.5307 | 4.5428 | 4.5610 | 4.9104 | 5.4892 | 5.6657 |
| (0, 0.333, 0) | 4.5293 | 4.5404 | 4.5588 | 4.9104 | 5.4835 | 5.6610 |
| (0.167, 0.333, 0.25) | 4.5290 | 4.5418 | 4.5586 | 4.9104 | 5.4833 | 5.6634 |
| (0.167, 0.5, 0.25) | 4.5292 | 4.5423 | 4.5568 | 4.9104 | 5.4788 | 5.6632 |
| (0.333, 0.5, −0.25) | 4.5313 | 4.5426 | 4.5565 | 4.9104 | 5.4798 | 5.6646 |
| (0.333, −0.167, 0.5) | 4.5314 | 4.5426 | 4.5608 | 4.9110 | 5.4868 | 5.6652 |
| (0.333, −0.333, −0.25) | 4.5320 | 4.5422 | 4.5580 | 4.9105 | 5.4814 | 5.6647 |
| (0, 0.5, 0.25) | 4.5283 | 4.5419 | 4.5570 | 4.9107 | 5.4811 | 5.6625 |
| (0.167, 0.333, −0.25) | 4.5292 | 4.5416 | 4.5582 | 4.9107 | 5.4839 | 5.6625 |
| (0.167, 0.5, −0.25) | 4.5293 | 4.5419 | 4.5568 | 4.9107 | 5.4816 | 5.6631 |
| (0.167, −0.333, 0.25) | 4.5301 | 4.5419 | 4.5578 | 4.9107 | 5.4779 | 5.6618 |
| (0.333, 0.333, 0.5) | 4.5306 | 4.5434 | 4.5577 | 4.9107 | 5.4834 | 5.6656 |
| (0.5, 0.333, 0.5) | 4.5318 | 4.5438 | 4.5575 | 4.9107 | 5.4822 | 5.6663 |
| (0, 0.333, −0.25) | 4.5288 | 4.5415 | 4.5581 | 4.9110 | 5.4812 | 5.6613 |
| (0.5, 0.5, 0.5) | 4.5316 | 4.5441 | 4.5560 | 4.9110 | 5.4789 | 5.6660 |
| (0.333, 0.5, 0.5) | 4.5308 | 4.5437 | 4.5561 | 4.9111 | 5.4791 | 5.6651 |
| (0, 0.333, 0.25) | 4.5289 | 4.5413 | 4.5586 | 4.9112 | 5.4836 | 5.6622 |
| (0.167, 0.333, 0.5) | 4.5287 | 4.5427 | 4.5579 | 4.9113 | 5.4830 | 5.6638 |
| (0.167, 0.5, 0.5) | 4.5288 | 4.5432 | 4.5563 | 4.9113 | 5.4793 | 5.6636 |
| (0.167, −0.333, −0.25) | 4.5304 | 4.5414 | 4.5583 | 4.9113 | 5.4827 | 5.6628 |
| (0.333, −0.333, 0.5) | 4.5314 | 4.5433 | 4.5574 | 4.9113 | 5.4807 | 5.6649 |
| (0, 0.5, 0.5) | 4.5280 | 4.5430 | 4.5564 | 4.9115 | 5.4795 | 5.6630 |
| (0, 0.333, 0.5) | 4.5286 | 4.5424 | 4.5579 | 4.9118 | 5.4813 | 5.6625 |
| (0.167, −0.333, 0.5) | 4.5298 | 4.5425 | 4.5576 | 4.9118 | 5.4801 | 5.6630 |

BoltzTraP2 returned 4.5636 eV for the valence band's top and 4.9076 eV for the conduction band's bottom. Their difference is a gap of 0.344 eV, against 0.000 eV in the run that relaxed the cell, which had rVV10 and other settings, and no Hubbard term. The gap is left as it is, with no hybrid's correction.

A series can swing between its points, so 40 further k-points beside the edges were calculated and kept out of the fit:

| k | V1 calculated | V1 fitted | C1 calculated | C1 fitted |
| --- | --- | --- | --- | --- |
| (−0.012, −0.007, 0.007) | 4.5636 | 4.5636 | 4.9117 | 4.9117 |
| (−0.009, 0.019, −0.039) | 4.5635 | 4.5636 | 4.9117 | 4.9117 |
| (0.032, −0.047, −0.024) | 4.5634 | 4.5634 | 4.9116 | 4.9116 |
| (0.059, 0.038, −0.102) | 4.5633 | 4.5634 | 4.9116 | 4.9117 |
| (−0.012, −0.007, 0.257) | 4.5634 | 4.5634 | 4.9122 | 4.9121 |
| (−0.009, 0.019, 0.211) | 4.5634 | 4.5634 | 4.9121 | 4.9120 |
| (0.032, −0.047, 0.226) | 4.5632 | 4.5632 | 4.9119 | 4.9119 |
| (0.059, 0.038, 0.148) | 4.5634 | 4.5634 | 4.9116 | 4.9116 |
| (−0.012, −0.007, −0.493) | 4.5633 | 4.5633 | 4.9127 | 4.9127 |
| (−0.009, 0.019, 0.461) | 4.5633 | 4.5633 | 4.9127 | 4.9127 |
| (0.032, −0.047, 0.476) | 4.5631 | 4.5631 | 4.9127 | 4.9127 |
| (0.059, 0.038, 0.398) | 4.5632 | 4.5632 | 4.9124 | 4.9124 |
| (0.155, −0.007, 0.007) | 4.5634 | 4.5634 | 4.9108 | 4.9108 |
| (0.158, 0.019, −0.039) | 4.5634 | 4.5634 | 4.9108 | 4.9108 |
| (0.199, −0.047, −0.024) | 4.5631 | 4.5631 | 4.9104 | 4.9104 |
| (0.226, 0.038, −0.102) | 4.5632 | 4.5632 | 4.9102 | 4.9102 |
| (0.155, −0.007, 0.257) | 4.5632 | 4.5632 | 4.9112 | 4.9113 |
| (0.158, 0.019, 0.211) | 4.5633 | 4.5633 | 4.9110 | 4.9110 |
| (0.199, −0.047, 0.226) | 4.5629 | 4.5629 | 4.9107 | 4.9107 |
| (0.226, 0.038, 0.148) | 4.5631 | 4.5632 | 4.9100 | 4.9100 |
| (0.322, −0.007, 0.007) | 4.5631 | 4.5631 | 4.9088 | 4.9087 |
| (0.325, 0.019, −0.039) | 4.5631 | 4.5631 | 4.9088 | 4.9088 |
| (0.365, −0.047, −0.024) | 4.5629 | 4.5629 | 4.9084 | 4.9084 |
| (0.392, 0.038, −0.102) | 4.5628 | 4.5629 | 4.9083 | 4.9083 |
| (0.322, 0.159, 0.007) | 4.5616 | 4.5616 | 4.9087 | 4.9087 |
| (0.325, 0.185, −0.039) | 4.5611 | 4.5610 | 4.9088 | 4.9088 |
| (0.365, 0.12, −0.024) | 4.5621 | 4.5621 | 4.9083 | 4.9083 |
| (0.392, 0.205, −0.102) | 4.5605 | 4.5605 | 4.9086 | 4.9086 |
| (0.322, 0.326, 0.007) | 4.5586 | 4.5585 | 4.9090 | 4.9090 |
| (0.325, 0.352, −0.039) | 4.5581 | 4.5581 | 4.9091 | 4.9091 |
| (0.365, 0.286, −0.024) | 4.5592 | 4.5591 | 4.9088 | 4.9088 |
| (0.392, 0.371, −0.102) | 4.5576 | 4.5576 | 4.9092 | 4.9092 |
| (0.488, −0.007, 0.007) | 4.5629 | 4.5629 | 4.9076 | 4.9076 |
| (0.491, 0.019, −0.039) | 4.5629 | 4.5629 | 4.9077 | 4.9076 |
| (−0.468, −0.047, −0.024) | 4.5628 | 4.5628 | 4.9077 | 4.9077 |
| (−0.441, 0.038, −0.102) | 4.5627 | 4.5628 | 4.9079 | 4.9079 |
| (0.488, 0.159, 0.007) | 4.5613 | 4.5613 | 4.9079 | 4.9080 |
| (0.491, 0.185, −0.039) | 4.5608 | 4.5608 | 4.9081 | 4.9081 |
| (−0.468, 0.12, −0.024) | 4.5619 | 4.5619 | 4.9078 | 4.9079 |
| (−0.441, 0.205, −0.102) | 4.5603 | 4.5603 | 4.9085 | 4.9085 |

Over all the bands, weighted by how near each level is to its edge, the root mean square miss is 0.0 meV. The series doesn't overshoot the calculated edges.

### Valleys and band edges

A valley is a minimum of a band's distance from the gap. Minima with a barrier of under 15 meV between them count as one valley, which is placed at a point of symmetry if it holds one, and its depth is that of its lowest point. These lie within 0.3 eV of their edge. Copies are those that symmetry makes, less any that are joined in that way, and more copies or bands hold more carriers at the same energy. Each band here holds one electron to a cell, since the two spins are counted apart.

| Carriers | k | Depth (eV) | Copies | Bands |
| --- | --- | --- | --- | --- |
| holes | (0, 0, 0) | 0.000 | 1 | 1 |
| holes | (0.5, 0.5, 0.5) | 0.020 | 1 | 1 |
| holes | (0.5, 0.5, 0) | 0.031 | 1 | 1 |
| holes | (0, 0.5, 0) | 0.041 | 1 | 1 |
| holes | (0.5, 0, 0) | 0.050 | 1 | 1 |
| holes | (0, 0, 0) | 0.056 | 1 | 1 |
| holes | (0, 0.5, 0.5) | 0.064 | 1 | 1 |
| holes | (0.5, 0.5, 0) | 0.094 | 1 | 1 |
| holes | (0.5, 0, 0.5) | 0.101 | 1 | 1 |
| holes | (0.5, 0, 0) | 0.107 | 1 | 1 |
| electrons | (0.5, 0, 0) | 0.000 | 1 | 1 |

The highest valence band is 0.01 eV wide among the calculated points, and the lowest conduction band 0.01 eV.

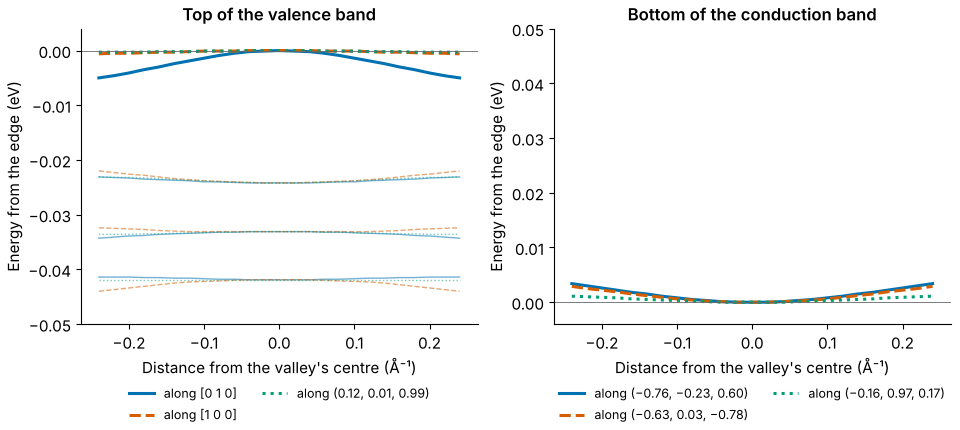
The interpolated bands of Sr6Eu3Mn2CoCl24 (S981) near each edge, in r²SCAN+U, along the three principal axes of that side's conductivity. Thick lines are the band at the edge, and thin ones any of the next three that come into view. The two panels have their own scales.

The band at the holes' edge, in eV from that edge, through k = (0, 0, 0):

| Distance (Å⁻¹) | Along [0 1 0] | Along [1 0 0] | Along (0.12, 0.01, 0.99) |
| --- | --- | --- | --- |
| −0.24 | −0.0050 | −0.0006 | −0.0003 |
| −0.22 | −0.0046 | −0.0005 | −0.0003 |
| −0.20 | −0.0041 | −0.0005 | −0.0003 |
| −0.18 | −0.0035 | −0.0004 | −0.0003 |
| −0.16 | −0.0030 | −0.0003 | −0.0002 |
| −0.14 | −0.0024 | −0.0003 | −0.0002 |
| −0.12 | −0.0019 | −0.0002 | −0.0002 |
| −0.10 | −0.0014 | −0.0001 | −0.0001 |
| −0.08 | −0.0009 | −0.0001 | −0.0001 |
| −0.06 | −0.0005 | −0.0001 | −0.0001 |
| −0.04 | −0.0002 | 0.0000 | 0.0000 |
| −0.02 | −0.0001 | 0.0000 | 0.0000 |
| 0.00 | 0.0000 | 0.0000 | 0.0000 |
| 0.02 | −0.0001 | 0.0000 | 0.0000 |
| 0.04 | −0.0002 | 0.0000 | 0.0000 |
| 0.06 | −0.0005 | −0.0001 | −0.0001 |
| 0.08 | −0.0009 | −0.0001 | −0.0001 |
| 0.10 | −0.0014 | −0.0001 | −0.0001 |
| 0.12 | −0.0019 | −0.0002 | −0.0002 |
| 0.14 | −0.0024 | −0.0003 | −0.0002 |
| 0.16 | −0.0030 | −0.0003 | −0.0002 |
| 0.18 | −0.0035 | −0.0004 | −0.0003 |
| 0.20 | −0.0041 | −0.0005 | −0.0003 |
| 0.22 | −0.0046 | −0.0005 | −0.0003 |
| 0.24 | −0.0050 | −0.0006 | −0.0003 |

Its rise is its mean move away from the gap at ±0.04 Å⁻¹, and a parabola has m/mₑ = 3.81 eV Å² × k² over that rise. These masses are the fitted series' at this one point, and the next section's average over all the warm carriers.

| Along | Rise (meV) | Mass (mₑ) |
| --- | --- | --- |
| [0 1 0] | 0.20 | flat |
| [1 0 0] | 0.00 | flat |
| (0.12, 0.01, 0.99) | 0.00 | flat |

The band at the electrons' edge, in eV from that edge, through k = (0.5, 0, 0):

| Distance (Å⁻¹) | Along (−0.76, −0.23, 0.60) | Along (−0.63, 0.03, −0.78) | Along (−0.16, 0.97, 0.17) |
| --- | --- | --- | --- |
| −0.24 | 0.0034 | 0.0029 | 0.0011 |
| −0.22 | 0.0030 | 0.0025 | 0.0010 |
| −0.20 | 0.0026 | 0.0022 | 0.0009 |
| −0.18 | 0.0022 | 0.0019 | 0.0008 |
| −0.16 | 0.0018 | 0.0015 | 0.0006 |
| −0.14 | 0.0015 | 0.0012 | 0.0005 |
| −0.12 | 0.0011 | 0.0009 | 0.0004 |
| −0.10 | 0.0008 | 0.0006 | 0.0003 |
| −0.08 | 0.0005 | 0.0004 | 0.0002 |
| −0.06 | 0.0003 | 0.0002 | 0.0001 |
| −0.04 | 0.0001 | 0.0001 | 0.0000 |
| −0.02 | 0.0000 | 0.0000 | 0.0000 |
| 0.00 | 0.0000 | 0.0000 | 0.0000 |
| 0.02 | 0.0000 | 0.0000 | 0.0000 |
| 0.04 | 0.0001 | 0.0001 | 0.0000 |
| 0.06 | 0.0003 | 0.0002 | 0.0001 |
| 0.08 | 0.0005 | 0.0004 | 0.0002 |
| 0.10 | 0.0008 | 0.0006 | 0.0003 |
| 0.12 | 0.0011 | 0.0009 | 0.0004 |
| 0.14 | 0.0015 | 0.0012 | 0.0005 |
| 0.16 | 0.0018 | 0.0015 | 0.0006 |
| 0.18 | 0.0022 | 0.0019 | 0.0008 |
| 0.20 | 0.0026 | 0.0022 | 0.0009 |
| 0.22 | 0.0030 | 0.0025 | 0.0010 |
| 0.24 | 0.0034 | 0.0029 | 0.0011 |

Its rises and masses are found in the same way.

| Along | Rise (meV) | Mass (mₑ) |
| --- | --- | --- |
| (−0.76, −0.23, 0.60) | 0.10 | flat |
| (−0.63, 0.03, −0.78) | 0.10 | flat |
| (−0.16, 0.97, 0.17) | 0.00 | flat |

### Effective masses

The mass that counts for conduction averages over every valley and band that the carriers occupy. With one time τ between collisions, σ = ne²τ/m, so the calculated σ/τ and n give the tensor 1/m without any knowledge of τ.

For holes at 300 K, BoltzTraP2 returned these densities and conductivities, with σ/τ in 10¹⁶ S/(m s):

| Fermi level into the band (eV) | Holes per cm³ | xx | xy | xz | yy | yz | zz |
| --- | --- | --- | --- | --- | --- | --- | --- |
| −0.320 | 1.03×10¹⁶ | 0.0000 | 0.0000 | 0.0000 | 0.0000 | 0.0000 | 0.0000 |
| −0.300 | 2.23×10¹⁶ | 0.0000 | 0.0000 | 0.0000 | 0.0001 | 0.0000 | 0.0000 |
| −0.280 | 4.82×10¹⁶ | 0.0000 | 0.0000 | 0.0000 | 0.0001 | 0.0000 | 0.0000 |
| −0.260 | 1.05×10¹⁷ | 0.0001 | 0.0000 | 0.0000 | 0.0003 | 0.0000 | 0.0000 |
| −0.240 | 2.27×10¹⁷ | 0.0001 | 0.0000 | 0.0000 | 0.0006 | 0.0000 | 0.0000 |
| −0.220 | 4.91×10¹⁷ | 0.0003 | −0.0001 | 0.0000 | 0.0012 | 0.0000 | 0.0001 |
| −0.200 | 1.06×10¹⁸ | 0.0006 | −0.0001 | 0.0000 | 0.0026 | 0.0000 | 0.0002 |
| −0.180 | 2.31×10¹⁸ | 0.0013 | −0.0003 | −0.0001 | 0.0057 | 0.0000 | 0.0005 |
| −0.160 | 5.00×10¹⁸ | 0.0027 | −0.0006 | −0.0002 | 0.0124 | −0.0001 | 0.0010 |
| −0.140 | 1.08×10¹⁹ | 0.0059 | −0.0012 | −0.0004 | 0.0268 | −0.0002 | 0.0022 |
| −0.120 | 2.34×10¹⁹ | 0.0128 | −0.0026 | −0.0009 | 0.0575 | −0.0004 | 0.0048 |
| −0.100 | 5.04×10¹⁹ | 0.0274 | −0.0054 | −0.0020 | 0.1224 | −0.0009 | 0.0103 |

Between those rows, the 2.1×10¹⁸ holes per cm³ of a net doping of 10¹⁷ have this σ/τ, in the same unit:

```
    0.001129    -0.000229    -0.000082
   -0.000229     0.005136    -0.000037
   -0.000082    -0.000037     0.000425
```

Dividing by ne²/mₑ = 5.830, also in that unit, gives 1/m in 1/mₑ:

```
    0.00019    -0.00004    -0.00001
   -0.00004     0.00088    -0.00001
   -0.00001    -0.00001     0.00007
```

Its principal masses are over 30 along [0 1 0], over 30 along [1 0 0] and over 30 along (0.12, 0.01, 0.99). The conductivity mass of grains side by side is their harmonic mean, 2610 mₑ, which says only that the band is flat and its carriers are localised. The Fermi level lies 0.183 eV from the edge, inside the gap, where one parabolic band of free electrons would hold 2.13×10¹⁶ per cm³. The density-of-states mass is therefore (2.07×10¹⁸/2.13×10¹⁶)^(2/3) = 21.1 mₑ.

With four different tenths of the k-points left out of the fit, though never the two at the edges, the conductivity mass is 2620, 2625, 2617 and 2613. Its largest change, 11 mₑ, is taken as the error from the sampling.

For electrons at 300 K, BoltzTraP2 returned these densities and conductivities, with σ/τ in 10¹⁶ S/(m s):

| Fermi level into the band (eV) | Electrons per cm³ | xx | xy | xz | yy | yz | zz |
| --- | --- | --- | --- | --- | --- | --- | --- |
| −0.294 | 1.16×10¹⁶ | 0.0000 | 0.0000 | 0.0000 | 0.0000 | 0.0000 | 0.0000 |
| −0.274 | 2.51×10¹⁶ | 0.0000 | 0.0000 | 0.0000 | 0.0000 | 0.0000 | 0.0000 |
| −0.254 | 5.44×10¹⁶ | 0.0000 | 0.0000 | 0.0000 | 0.0000 | 0.0000 | 0.0000 |
| −0.234 | 1.18×10¹⁷ | 0.0001 | 0.0000 | 0.0000 | 0.0000 | 0.0000 | 0.0001 |
| −0.214 | 2.56×10¹⁷ | 0.0002 | 0.0000 | 0.0000 | 0.0000 | 0.0000 | 0.0002 |
| −0.194 | 5.54×10¹⁷ | 0.0004 | 0.0001 | −0.0001 | 0.0001 | −0.0001 | 0.0004 |
| −0.174 | 1.20×10¹⁸ | 0.0009 | 0.0002 | −0.0001 | 0.0002 | −0.0001 | 0.0009 |
| −0.154 | 2.60×10¹⁸ | 0.0020 | 0.0003 | −0.0003 | 0.0005 | −0.0003 | 0.0019 |
| −0.134 | 5.62×10¹⁸ | 0.0044 | 0.0007 | −0.0006 | 0.0011 | −0.0007 | 0.0041 |
| −0.114 | 1.21×10¹⁹ | 0.0094 | 0.0015 | −0.0013 | 0.0023 | −0.0014 | 0.0087 |
| −0.094 | 2.59×10¹⁹ | 0.0199 | 0.0032 | −0.0028 | 0.0048 | −0.0030 | 0.0184 |
| −0.074 | 5.47×10¹⁹ | 0.0410 | 0.0066 | −0.0058 | 0.0098 | −0.0063 | 0.0379 |

Between those rows, the 2.1×10¹⁸ electrons per cm³ of a net doping of 10¹⁷ have this σ/τ, in the same unit:

```
    0.001627     0.000262    -0.000228
    0.000262     0.000390    -0.000249
   -0.000228    -0.000249     0.001505
```

Dividing by ne²/mₑ = 5.829, also in that unit, gives 1/m in 1/mₑ:

```
    0.00028     0.00004    -0.00004
    0.00004     0.00007    -0.00004
   -0.00004    -0.00004     0.00026
```

Its principal masses are over 30 along (0.76, 0.23, −0.60), over 30 along (0.63, −0.03, 0.78) and over 30 along (−0.16, 0.97, 0.17). The conductivity mass of grains side by side is their harmonic mean, 4970 mₑ, which says only that the band is flat and its carriers are localised. The Fermi level lies 0.160 eV from the edge, inside the gap, where one parabolic band of free electrons would hold 5.17×10¹⁶ per cm³. The density-of-states mass is therefore (2.07×10¹⁸/5.17×10¹⁶)^(2/3) = 11.7 mₑ.

With four different tenths of the k-points left out of the fit, though never the two at the edges, the conductivity mass is 4986, 4994, 4973 and 4970. Its largest change, 28 mₑ, is taken as the error from the sampling. BoltzTraP2's four fits and sums, for both carriers, took 11 s on 4 CPUs (AMD EPYC).

Hotter carriers reach further from the edge, where a band is no longer a parabola and other valleys begin:

| Carriers | T (K) | Lightest | Middle | Heaviest | Conductivity mass | Density-of-states mass |
| --- | --- | --- | --- | --- | --- | --- |
| holes | 300 | over 30 | over 30 | over 30 | over 30 | 21.1 |
| holes | 600 | over 30 | over 30 | over 30 | over 30 | 16.6 |
| holes | 900 | over 30 | over 30 | over 30 | over 30 | 13.9 |
| electrons | 300 | over 30 | over 30 | over 30 | over 30 | 11.7 |
| electrons | 600 | over 30 | over 30 | over 30 | over 30 | 5.89 |
| electrons | 900 | over 30 | over 30 | over 30 | over 30 | 3.68 |

### The undoped crystal

A band holds carriers as N = 2(m kT/2πħ²)^(3/2) levels at its edge would, with m the density-of-states mass above. Heat then excites nᵢ = √(N_c N_v) exp(−E_g/2kT) of each kind. The gap is 0.344 eV, as these bands have it, and is kept at its value for atoms at rest.

| T (K) | N_c (per cm³) | N_v (per cm³) | E_g/2kT | nᵢ (per cm³) | Fermi level above the valence top (eV) |
| --- | --- | --- | --- | --- | --- |
| 300 | 1.01×10²¹ | 2.44×10²¹ | 6.65 | 2.02×10¹⁸ | 0.183 |
| 600 | 1.02×10²¹ | 4.80×10²¹ | 3.33 | 7.93×10¹⁹ | 0.212 |
| 900 | 9.20×10²⁰ | 6.76×10²¹ | 2.22 | 2.71×10²⁰ | 0.249 |

### Limits

A mass's error bar is its largest change when a tenth of the k-points is left out of the fit. That covers the sampling alone, and not the functional or the model. Heat excites so many carriers across this gap that a net doping of 10¹⁷ means 2.1×10¹⁸ holes or 2.1×10¹⁸ electrons per cm³ at 300 K, and the masses are for those. Spin–orbit coupling is left out, though it's strong in the open f shell of Eu. So the moments are of spin alone, and wherever f states carry the current these values may be off by far more than their error bars. Any open shell's filling is the one in which the run settled, and wasn't compared with others. No Boltzmann mobility is given. Moments that heat has disordered would scatter the carriers and change their bands, which this calculation leaves out. Whether the crystal can be doped is a question for its defects.

## Thermoelectric transport in Sr6Eu3Mn2CoCl24 (S981)

The bands are VASP's, in r²SCAN, with a Hubbard U where the polymorph has one.

The values are those of state S961, which stands for the polymorph. The bands, and any rates of scattering, are those of the calculation of the carriers.

### From the bands alone

The Seebeck coefficient S is the mean entropy that a carrier takes with it, over its charge. It depends on how the time between collisions changes with energy, and not on its size, so with few carriers, all of one kind, the bands nearly settle it. Rigid bands are filled to each doping. Two simple models show how much it hangs on the scattering: one time for all carriers, and a rate in proportion to the density of states, as sound waves give. σ/τ is the conductivity for each second of that one time. A mean S is tr(σS)/tr σ, in which each direction counts by its conductivity, so off-diagonal terms can put it outside the three entries shown. The second model's rate can turn the sign of S, which is that model's doing and no prediction. Where heat excites about as many carriers as the doping gives, electrons and holes cancel in S, which then hangs on the gap and on the ratio of their times.

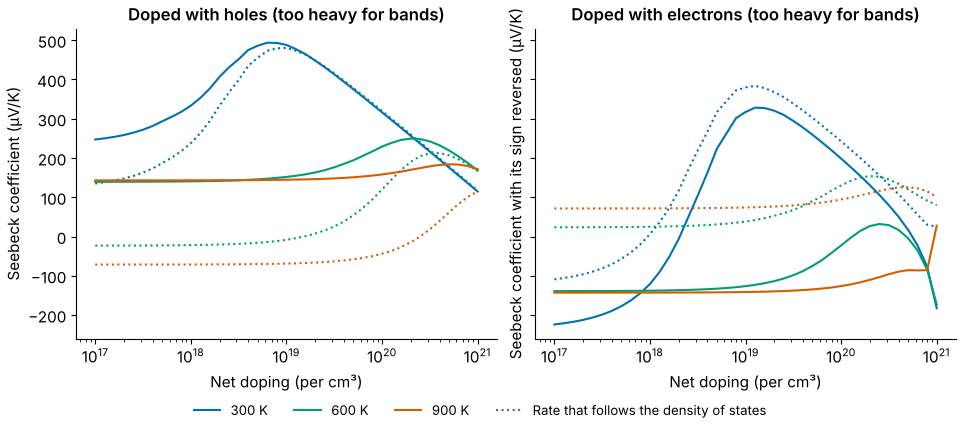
The Seebeck coefficient of Sr6Eu3Mn2CoCl24 (S981) from its bands alone, for grains side by side. Solid lines give every carrier the same time between collisions, and dotted ones a rate of scattering in proportion to the density of states. Where the carriers are too heavy for bands, the values are only formal.

With holes, which are too heavy for band transport, so that these are formal values, BoltzTraP2's sums give the following, with S in μV/K:

| T (K) | Net doping per cm³ | Fermi level into the band (eV) | S xx | S yy | S zz | Mean S | Mean S in the second model | σ/τ (S/(m s)) |
| --- | --- | --- | --- | --- | --- | --- | --- | --- |
| 300 | 10¹⁷ | −0.183 | −12 | +558 | −267 | +247 | +135 | 3.39×10¹³ |
| 300 | 3×10¹⁷ | −0.182 | +16 | +561 | −249 | +270 | +161 | 3.44×10¹³ |
| 300 | 10¹⁸ | −0.177 | +102 | +563 | −185 | +333 | +238 | 3.72×10¹³ |
| 300 | 3×10¹⁸ | −0.166 | +315 | +553 | +27 | +447 | +391 | 4.94×10¹³ |
| 300 | 10¹⁹ | −0.141 | +518 | +491 | +390 | +488 | +480 | 1.14×10¹⁴ |
| 300 | 3×10¹⁹ | −0.113 | +485 | +402 | +426 | +417 | +420 | 3.22×10¹⁴ |
| 300 | 10²⁰ | −0.082 | +389 | +299 | +340 | +316 | +320 | 1.04×10¹⁵ |
| 300 | 3×10²⁰ | −0.053 | +292 | +202 | +245 | +221 | +224 | 2.89×10¹⁵ |
| 300 | 10²¹ | −0.018 | +180 | +92 | +133 | +115 | +117 | 7.43×10¹⁵ |
| 600 | 10¹⁷ | −0.213 | +68 | +324 | −102 | +139 | −23 | 4.99×10¹⁴ |
| 600 | 3×10¹⁷ | −0.213 | +68 | +324 | −102 | +140 | −23 | 4.99×10¹⁴ |
| 600 | 10¹⁸ | −0.212 | +69 | +324 | −101 | +141 | −22 | 5.00×10¹⁴ |
| 600 | 3×10¹⁸ | −0.212 | +72 | +324 | −100 | +143 | −19 | 5.01×10¹⁴ |
| 600 | 10¹⁹ | −0.209 | +81 | +324 | −96 | +152 | −8 | 5.06×10¹⁴ |
| 600 | 3×10¹⁹ | −0.203 | +109 | +323 | −80 | +174 | +23 | 5.29×10¹⁴ |
| 600 | 10²⁰ | −0.181 | +192 | +308 | −7 | +229 | +120 | 6.50×10¹⁴ |
| 600 | 3×10²⁰ | −0.138 | +257 | +254 | +141 | +244 | +211 | 1.20×10¹⁵ |
| 600 | 10²¹ | −0.075 | +200 | +156 | +158 | +168 | +167 | 3.17×10¹⁵ |
| 900 | 10¹⁷ | −0.253 | +116 | +260 | −23 | +143 | −71 | 9.16×10¹⁴ |
| 900 | 3×10¹⁷ | −0.253 | +116 | +260 | −23 | +143 | −71 | 9.16×10¹⁴ |
| 900 | 10¹⁸ | −0.252 | +116 | +260 | −23 | +143 | −71 | 9.16×10¹⁴ |
| 900 | 3×10¹⁸ | −0.252 | +117 | +260 | −23 | +144 | −71 | 9.18×10¹⁴ |
| 900 | 10¹⁹ | −0.251 | +118 | +260 | −22 | +145 | −69 | 9.22×10¹⁴ |
| 900 | 3×10¹⁹ | −0.247 | +122 | +259 | −21 | +148 | −64 | 9.37×10¹⁴ |
| 900 | 10²⁰ | −0.236 | +135 | +254 | −17 | +158 | −44 | 9.92×10¹⁴ |
| 900 | 3×10²⁰ | −0.206 | +167 | +238 | +7 | +178 | +14 | 1.19×10¹⁵ |
| 900 | 10²¹ | −0.137 | +188 | +178 | +82 | +172 | +115 | 2.14×10¹⁵ |

With four different tenths of the k-points left out of the fit, the mean S at 300 K and 10¹⁹ holes per cm³ is +488.2, +488.1, +488.0 and +488.1.

With electrons, which are too heavy for band transport, so that these are formal values, BoltzTraP2's sums give the following, with S in μV/K:

| T (K) | Net doping per cm³ | Fermi level into the band (eV) | S xx | S yy | S zz | Mean S | Mean S in the second model | σ/τ (S/(m s)) |
| --- | --- | --- | --- | --- | --- | --- | --- | --- |
| 300 | 10¹⁷ | −0.160 | −38 | +555 | −284 | +224 | +109 | 3.35×10¹³ |
| 300 | 3×10¹⁷ | −0.159 | −62 | +552 | −298 | +201 | +83 | 3.31×10¹³ |
| 300 | 10¹⁸ | −0.154 | −139 | +540 | −342 | +121 | −6 | 3.17×10¹³ |
| 300 | 3×10¹⁸ | −0.143 | −285 | +457 | −401 | −92 | −209 | 3.39×10¹³ |
| 300 | 10¹⁹ | −0.118 | −363 | +60 | −387 | −317 | −380 | 6.30×10¹³ |
| 300 | 3×10¹⁹ | −0.090 | −304 | −224 | −307 | −298 | −342 | 1.68×10¹⁴ |
| 300 | 10²⁰ | −0.057 | −199 | −192 | −199 | −199 | −242 | 5.17×10¹⁴ |
| 300 | 3×10²⁰ | −0.023 | −86 | −86 | −86 | −86 | −138 | 1.24×10¹⁵ |
| 300 | 10²¹ | +0.058 | +183 | +183 | +183 | +183 | −25 | 6.04×10¹⁴ |
| 600 | 10¹⁷ | −0.131 | +67 | +324 | −102 | +139 | −23 | 4.99×10¹⁴ |
| 600 | 3×10¹⁷ | −0.131 | +67 | +324 | −102 | +139 | −24 | 4.99×10¹⁴ |
| 600 | 10¹⁸ | −0.131 | +66 | +324 | −102 | +138 | −25 | 4.99×10¹⁴ |
| 600 | 3×10¹⁸ | −0.130 | +63 | +324 | −104 | +135 | −28 | 4.97×10¹⁴ |
| 600 | 10¹⁹ | −0.128 | +54 | +324 | −108 | +126 | −38 | 4.93×10¹⁴ |
| 600 | 3×10¹⁹ | −0.121 | +28 | +321 | −116 | +101 | −66 | 4.85×10¹⁴ |
| 600 | 10²⁰ | −0.098 | −34 | +292 | −123 | +23 | −130 | 5.04×10¹⁴ |
| 600 | 3×10²⁰ | −0.046 | −47 | +158 | −71 | −30 | −147 | 6.98×10¹⁴ |
| 600 | 10²¹ | +0.112 | +183 | +120 | +177 | +174 | −80 | 3.10×10¹⁴ |
| 900 | 10¹⁷ | −0.091 | +116 | +260 | −23 | +143 | −72 | 9.16×10¹⁴ |
| 900 | 3×10¹⁷ | −0.091 | +116 | +260 | −23 | +143 | −72 | 9.16×10¹⁴ |
| 900 | 10¹⁸ | −0.091 | +116 | +260 | −23 | +143 | −72 | 9.15×10¹⁴ |
| 900 | 3×10¹⁸ | −0.091 | +115 | +260 | −23 | +143 | −72 | 9.14×10¹⁴ |
| 900 | 10¹⁹ | −0.090 | +114 | +260 | −23 | +141 | −74 | 9.09×10¹⁴ |
| 900 | 3×10¹⁹ | −0.086 | +110 | +261 | −24 | +138 | −79 | 8.96×10¹⁴ |
| 900 | 10²⁰ | −0.074 | +98 | +263 | −24 | +126 | −94 | 8.56×10¹⁴ |
| 900 | 3×10²⁰ | −0.035 | +75 | +253 | −11 | +98 | −120 | 7.75×10¹⁴ |
| 900 | 10²¹ | +0.169 | +114 | −243 | +48 | −28 | −100 | 3.47×10¹⁴ |

With four different tenths of the k-points left out of the fit, the mean S at 300 K and 10¹⁹ electrons per cm³ is −317.0, −317.1, −317.1 and −317.0.

### Limits

The error bar on a Seebeck coefficient from the bands alone is its largest change when a tenth of the k-points is left out of the fit. That covers the sampling alone, and not the functional or the model. Heat excites so many carriers across this gap that a net doping of 10¹⁷ means 2.1×10¹⁸ holes or 2.1×10¹⁸ electrons per cm³ at 300 K, and the masses are for those. U − J is 3 eV on Mn d, as fixed by matching half of HSE06's gap in this compound; 3 eV on Co d, as fixed by matching half of HSE06's gap in this compound; 4.1 eV on Eu f, as fixed by matching HSE06's gap in this compound. In the run that relaxed it, with no Hubbard term, the cell was a metal. The moments were started opposed, as in the lowest of the calculated orders that fit this cell, with a net 28 μB, and the cell ended with 28.0. That state is kept at every temperature. That parts the two spins' edges by over 1.2 eV for holes and over 1.2 eV for electrons. Once heat disorders the moments both spins would count alike, which can double a band's effective density of states and add up to (k/e) ln 2 to the size of its Seebeck coefficient. Spin–orbit coupling is left out, though it's strong in the open f shell of Eu. So the moments are of spin alone, and wherever f states carry the current these values may be off by far more than their error bars. Any open shell's filling is the one in which the run settled, and wasn't compared with others. No power factor is given. Moments that heat has disordered would scatter the carriers and change their bands, which this calculation leaves out. The holes are so heavy that they may hop, and the Seebeck coefficient of a band then doesn't apply. The electrons are so heavy that they may hop, and the Seebeck coefficient of a band then doesn't apply. The bands are taken as rigid, and as they are at 0 K. Whether the crystal can be doped so far, or survives these temperatures, isn't decided here.
